# Simulated properties of Mg5Sn4O2F14, polymorph S29

The nominal charges in Mg5Sn4O2F14 are Mg +2, Sn +2, O -2 and F -1. A structure search gave the polymorphs and their orderings their names. “The learned potential” is the interatomic potential of that search. Our DFT code, like VASP, is a plane-wave DFT code. These logs supplement a report on the compound, whose other calculations supply the inputs that aren't derived here.

S29, an ordered state, as relaxed in r²SCAN+rVV10 with no U, in fractional coordinates:
P21; a 5.529, b 9.968, c 12.543, α 90.0, β 100.5, γ 90.0
Mg 2a 0.775 0.363 0.940
Mg 2a 0.296 0.127 0.953
Mg 2a 0.251 0.390 0.056
Mg 2a 0.455 0.626 0.260
Mg 2a 0.943 0.862 0.246
Sn 2a 0.590 0.607 0.710
Sn 2a 0.085 0.845 0.735
Sn 2a 0.475 0.373 0.484
Sn 2a 0.974 0.140 0.497
O 2a 0.650 0.230 0.400
O 2a 0.152 0.277 0.408
F 2a 0.963 0.732 0.997
F 2a 0.566 0.044 0.890
F 2a 0.496 0.788 0.002
F 2a 0.085 0.439 0.899
F 2a 0.750 0.283 0.797
F 2a 0.739 0.711 0.197
F 2a 0.549 0.719 0.398
F 2a 0.057 0.804 0.394
F 2a 0.820 0.016 0.710
F 2a 0.770 0.013 0.290
F 2a 0.402 0.031 0.090
F 2a 0.074 0.969 0.924
F 2a 0.645 0.789 0.806
F 2a 0.693 0.491 0.324
Mg has 5 or 6 F at 1.90–2.06 Å; Sn has 3 O/F at 2.10–2.23 Å.
By those neighbours, the Mg polyhedra share corners, edges and faces with one another and form sheets; the Sn polyhedra share corners with one another and form chains. All the bonds between cations and anions together form a three-dimensional network.

A calculation below may use another cell or other axes, or relax the structure again.

## Charges and bonding of Mg5Sn4O2F14 in polymorph S29

It is one ordered structure, in space group P21.

Bader's analysis divides space at the surfaces across which the electron density has no gradient, so that each nucleus has a basin. The basins were found in the density of all electrons, rebuilt from the projector-augmented waves, with the weights of Yu and Trinkle in critic2. The smooth valence density was then added up in them, since a grid can't resolve the cusps at the nuclei.

The cell has 50 atoms, and these vectors in Å, which fix the axes x, y and z and all fractional coordinates: a₁ = (5.5288, 0.0000, -0.0020); a₂ = (0.0000, 9.9679, 0.0000); a₃ = (-2.2750, 0.0000, 12.3348). The density is that of r²SCAN+rVV10 in VASP at 600 eV, on a 3×2×2 mesh of k-points, and is tabulated on a grid of 96×180×216 points.

```
       N       E                     dE             d eps       ncg     rms          rms(c)
DAV:   1    -0.490216481065E+03   -0.49022E+03   -0.89410E+00  6224   0.263E+01    0.174E+00
DAV:   2    -0.490331153838E+03   -0.11467E+00   -0.12265E+00  6792   0.877E+00    0.119E+00
DAV:   3    -0.490347263835E+03   -0.16110E-01   -0.17004E-01  6976   0.282E+00    0.626E-01
DAV:   4    -0.490355409520E+03   -0.81457E-02   -0.33251E-02  6872   0.127E+00    0.399E-01
DAV:   5    -0.490355002446E+03    0.40707E-03   -0.10691E-02  7088   0.964E-01    0.968E-02
DAV:   6    -0.490354797970E+03    0.20448E-03   -0.17886E-03  6504   0.389E-01    0.614E-02
DAV:   7    -0.490354565139E+03    0.23283E-03   -0.73069E-04  6376   0.254E-01    0.410E-02
DAV:   8    -0.490354379822E+03    0.18532E-03   -0.11669E-04  4272   0.160E-01    0.154E-02
DAV:   9    -0.490354246477E+03    0.13334E-03   -0.17998E-04  4672   0.105E-01    0.128E-02
DAV:  10    -0.490354222942E+03    0.23536E-04   -0.38687E-05  3224   0.857E-02    0.455E-03
DAV:  11    -0.490354236414E+03   -0.13472E-04   -0.16220E-05  2600   0.611E-02
   1 F= -.49035424E+03 E0= -.49035424E+03  d E =-.352510E-18
```

This is critic2's table, with the atoms in order of atomic number. Volumes are in bohr³, each of 0.14818 Å³. The last column has the valence electrons in each basin, and the columns cp, ncp and mult, which label the sites, aren't used. Nor are Pop and Lap, the sums of the whole density and its Laplacian, which the cusps spoil.

```
* Integrated atomic properties
# Integrable properties 1 to 4
# Id   cp   ncp   Name  Z   mult     Volume            Pop             Lap          electrons
  1    1    1      O    8   --   8.75446093E+01  9.29137308E+00 -1.50119145E-01  7.31402201E+00
  2    2    2      O    8   --   9.08969143E+01  9.33038061E+00 -6.12764585E-04  7.32785049E+00
  3    3    2      O    8   --   9.08969143E+01  9.33038061E+00 -6.12764566E-04  7.32785049E+00
  4    4    1      O    8   --   8.75446093E+01  9.29137308E+00 -1.50119145E-01  7.31402201E+00
  5    5    3      F    9   --   1.00555711E+02  9.85458270E+00 -2.24860404E-02  7.86355629E+00
  6    6    4      F    9   --   9.67270832E+01  9.91556275E+00  4.50621304E-02  7.86070241E+00
  7    7    4      F    9   --   9.67270832E+01  9.91556275E+00  4.50621304E-02  7.86070241E+00
  8    8    5      F    9   --   9.78295086E+01  9.86711401E+00 -7.76431128E-02  7.86121839E+00
  9    9    6      F    9   --   1.00504374E+02  9.93792927E+00 -2.12248994E-02  7.86540448E+00
  10   10   7      F    9   --   9.92283432E+01  1.00697730E+01  4.89781064E-02  7.87056758E+00
  11   11   8      F    9   --   9.75105042E+01  9.89823777E+00 -2.05928533E-02  7.86290361E+00
  12   12   7      F    9   --   9.92283432E+01  1.00697730E+01  4.89781064E-02  7.87056758E+00
  13   13   9      F    9   --   9.57653436E+01  9.83993093E+00  4.97146379E-02  7.83244579E+00
  14   14   10     F    9   --   9.86812247E+01  9.82950885E+00  5.18696171E-03  7.83386481E+00
  15   15   9      F    9   --   9.57653436E+01  9.83993093E+00  4.97146378E-02  7.83244579E+00
  16   16   11     F    9   --   9.81218465E+01  9.83808250E+00  1.38767010E-01  7.83676358E+00
  17   17   12     F    9   --   1.05869890E+02  9.84865566E+00 -9.24291189E-02  7.84279112E+00
  18   18   13     F    9   --   1.01704775E+02  9.83185093E+00 -1.97384981E-01  7.85558148E+00
  19   19   13     F    9   --   1.01704775E+02  9.83185093E+00 -1.97384981E-01  7.85558148E+00
  20   20   8      F    9   --   9.75105042E+01  9.89823777E+00 -2.05928532E-02  7.86290361E+00
  21   21   14     F    9   --   9.08016325E+01  9.87815816E+00  1.47281051E-01  7.87154909E+00
  22   22   14     F    9   --   9.08016325E+01  9.87815816E+00  1.47281051E-01  7.87154909E+00
  23   23   6      F    9   --   1.00504374E+02  9.93792927E+00 -2.12248994E-02  7.86540448E+00
  24   24   5      F    9   --   9.78295086E+01  9.86711401E+00 -7.76431128E-02  7.86121839E+00
  25   25   15     F    9   --   9.27530145E+01  9.94467198E+00 -4.21075474E-02  7.83093319E+00
  26   26   10     F    9   --   9.86812247E+01  9.82950885E+00  5.18696170E-03  7.83386481E+00
  27   27   3      F    9   --   1.00555711E+02  9.85458270E+00 -2.24860405E-02  7.86355629E+00
  28   28   16     F    9   --   8.89305420E+01  9.81691485E+00  7.16122447E-03  7.82893088E+00
  29   29   12     F    9   --   1.05869890E+02  9.84865566E+00 -9.24291190E-02  7.84279112E+00
  30   30   16     F    9   --   8.89305420E+01  9.81691485E+00  7.16122447E-03  7.82893088E+00
  31   31   11     F    9   --   9.81218465E+01  9.83808250E+00  1.38767010E-01  7.83676358E+00
  32   32   15     F    9   --   9.27530145E+01  9.94467198E+00 -4.21075474E-02  7.83093319E+00
  33   33   17     Mg   12  --   3.08589644E+01  1.01675091E+01  4.28907427E-02  2.89098123E-01
  34   34   18     Mg   12  --   3.11676496E+01  1.01761681E+01 -4.25712106E-02  2.82308052E-01
  35   35   17     Mg   12  --   3.08589644E+01  1.01675091E+01  4.28907427E-02  2.89098123E-01
  36   36   18     Mg   12  --   3.11676496E+01  1.01761681E+01 -4.25712106E-02  2.82308052E-01
  37   37   19     Mg   12  --   3.11475555E+01  1.05144216E+01 -2.81012682E-02  2.80803755E-01
  38   38   19     Mg   12  --   3.11475555E+01  1.05144216E+01 -2.81012682E-02  2.80803755E-01
  39   39   20     Mg   12  --   3.11998453E+01  1.01453104E+01 -1.52745007E-01  2.76483082E-01
  40   40   21     Mg   12  --   3.37171148E+01  1.02123561E+01 -3.30350696E-02  2.82089138E-01
  41   41   21     Mg   12  --   3.37171148E+01  1.02123561E+01 -3.30350695E-02  2.82089138E-01
  42   42   20     Mg   12  --   3.11998453E+01  1.01453104E+01 -1.52745007E-01  2.76483082E-01
  43   43   22     Sn   50  --   1.52199023E+02  4.69246866E+01  2.96844035E-01  1.25262193E+01
  44   44   23     Sn   50  --   1.46133104E+02  4.71575358E+01  2.37225119E-02  1.24524233E+01
  45   45   23     Sn   50  --   1.46133104E+02  4.71575358E+01  2.37225119E-02  1.24524233E+01
  46   46   22     Sn   50  --   1.52199023E+02  4.69246866E+01  2.96844035E-01  1.25262193E+01
  47   47   24     Sn   50  --   1.46821038E+02  4.68653207E+01  5.07797022E-02  1.25343454E+01
  48   48   25     Sn   50  --   1.46884690E+02  4.69328285E+01  2.46649049E-02  1.25171445E+01
  49   49   24     Sn   50  --   1.46821038E+02  4.68653207E+01  5.07797024E-02  1.25343454E+01
  50   50   25     Sn   50  --   1.46884690E+02  4.69328285E+01  2.46649049E-02  1.25171445E+01
------------------------------------------------------------------------------------------------
  Sum                            4.58710860E+03  7.92177728E+02 -1.17467529E-11  3.52000000E+02
```

critic2 took 15.0 s, reading the grids included, with 16 threads (Intel(R) Xeon(R) Processor).

The basins hold 352.000 of the cell's 352 valence electrons, and fill 679.74 of its 679.74 Å³. An atom's charge is the valence count that the calculation gives it, less the electrons N in its basin. Its radius is that of a sphere of the basin's volume.

| Site | Atoms | Fractional position | Valence | N | Charge (e) | Volume (Å³) | Radius (Å) |
| --- | --- | --- | --- | --- | --- | --- | --- |
| Mg1 | 2 | 0.775 0.363 0.940 | 2 | 0.289 | +1.711 | 4.57 | 1.03 |
| Mg2 | 2 | 0.296 0.127 0.953 | 2 | 0.282 | +1.718 | 4.62 | 1.03 |
| Mg3 | 2 | 0.251 0.390 0.056 | 2 | 0.281 | +1.719 | 4.62 | 1.03 |
| Mg4 | 2 | 0.455 0.626 0.260 | 2 | 0.277 | +1.724 | 4.62 | 1.03 |
| Mg5 | 2 | 0.943 0.862 0.246 | 2 | 0.282 | +1.718 | 5.00 | 1.06 |
| Sn1 | 2 | 0.590 0.607 0.710 | 14 | 12.526 | +1.474 | 22.55 | 1.75 |
| Sn2 | 2 | 0.085 0.845 0.735 | 14 | 12.452 | +1.548 | 21.65 | 1.73 |
| Sn3 | 2 | 0.475 0.373 0.484 | 14 | 12.534 | +1.466 | 21.76 | 1.73 |
| Sn4 | 2 | 0.974 0.140 0.497 | 14 | 12.517 | +1.483 | 21.77 | 1.73 |
| O1 | 2 | 0.650 0.230 0.400 | 6 | 7.314 | -1.314 | 12.97 | 1.46 |
| O2 | 2 | 0.152 0.277 0.408 | 6 | 7.328 | -1.328 | 13.47 | 1.48 |
| F1 | 2 | 0.963 0.732 0.997 | 7 | 7.864 | -0.864 | 14.90 | 1.53 |
| F2 | 2 | 0.566 0.044 0.890 | 7 | 7.861 | -0.861 | 14.33 | 1.51 |
| F3 | 2 | 0.496 0.788 0.002 | 7 | 7.861 | -0.861 | 14.50 | 1.51 |
| F4 | 2 | 0.085 0.439 0.899 | 7 | 7.865 | -0.865 | 14.89 | 1.53 |
| F5 | 2 | 0.750 0.283 0.797 | 7 | 7.871 | -0.871 | 14.70 | 1.52 |
| F6 | 2 | 0.739 0.711 0.197 | 7 | 7.863 | -0.863 | 14.45 | 1.51 |
| F7 | 2 | 0.549 0.719 0.398 | 7 | 7.832 | -0.832 | 14.19 | 1.50 |
| F8 | 2 | 0.057 0.804 0.394 | 7 | 7.834 | -0.834 | 14.62 | 1.52 |
| F9 | 2 | 0.820 0.016 0.710 | 7 | 7.837 | -0.837 | 14.54 | 1.51 |
| F10 | 2 | 0.770 0.013 0.290 | 7 | 7.843 | -0.843 | 15.69 | 1.55 |
| F11 | 2 | 0.402 0.031 0.090 | 7 | 7.856 | -0.856 | 15.07 | 1.53 |
| F12 | 2 | 0.074 0.969 0.924 | 7 | 7.872 | -0.872 | 13.46 | 1.48 |
| F13 | 2 | 0.645 0.789 0.806 | 7 | 7.831 | -0.831 | 13.74 | 1.49 |
| F14 | 2 | 0.693 0.491 0.324 | 7 | 7.829 | -0.829 | 13.18 | 1.47 |

For an error bar the charges were found again in r²SCAN with lighter settings: 500 eV, a 2×1×1 mesh, a grid of 80×144×180 points and no rVV10.

```
* Integrated atomic properties
# Integrable properties 1 to 4
# Id   cp   ncp   Name  Z   mult     Volume            Pop             Lap          electrons
  1    1    1      O    8   --   8.75337852E+01  9.56541469E+00  5.97103587E-02  7.31503664E+00
  2    2    2      O    8   --   9.09480838E+01  9.34254804E+00  2.27620518E-01  7.33016138E+00
  3    3    2      O    8   --   9.09480838E+01  9.34254804E+00  2.27620518E-01  7.33016138E+00
  4    4    1      O    8   --   8.75337852E+01  9.56541469E+00  5.97103588E-02  7.31503664E+00
  5    5    3      F    9   --   1.00532109E+02  9.84473132E+00  3.49241623E-02  7.86317967E+00
  6    6    4      F    9   --   9.66659765E+01  9.86554678E+00  1.92118199E-01  7.86019226E+00
  7    7    4      F    9   --   9.66659765E+01  9.86554678E+00  1.92118199E-01  7.86019226E+00
  8    8    5      F    9   --   9.76981092E+01  9.81307315E+00  1.21310502E-01  7.86023078E+00
  9    9    6      F    9   --   1.00551624E+02  1.00004307E+01  4.97544689E-01  7.86487859E+00
  10   10   7      F    9   --   9.91762866E+01  9.89260222E+00 -6.51140575E-02  7.86968033E+00
  11   11   8      F    9   --   9.74876124E+01  9.84527362E+00 -8.91977782E-02  7.86271332E+00
  12   12   7      F    9   --   9.91762866E+01  9.89260222E+00 -6.51140574E-02  7.86968033E+00
  13   13   9      F    9   --   9.58276037E+01  9.78927121E+00  6.55004640E-02  7.83280047E+00
  14   14   10     F    9   --   9.86762306E+01  9.83119311E+00 -3.57785165E-01  7.83379178E+00
  15   15   9      F    9   --   9.58276037E+01  9.78927121E+00  6.55004644E-02  7.83280047E+00
  16   16   11     F    9   --   9.79151790E+01  9.81789420E+00 -2.38250072E-01  7.83550959E+00
  17   17   12     F    9   --   1.06171890E+02  9.83141600E+00 -2.50423857E-01  7.84507279E+00
  18   18   13     F    9   --   1.01575778E+02  9.84940775E+00  1.76272672E-01  7.85498665E+00
  19   19   13     F    9   --   1.01575778E+02  9.84940775E+00  1.76272672E-01  7.85498665E+00
  20   20   8      F    9   --   9.74876124E+01  9.84527362E+00 -8.91977783E-02  7.86271332E+00
  21   21   14     F    9   --   9.05566195E+01  9.84727055E+00  1.20412480E-01  7.87001645E+00
  22   22   14     F    9   --   9.05566195E+01  9.84727055E+00  1.20412480E-01  7.87001645E+00
  23   23   6      F    9   --   1.00551624E+02  1.00004307E+01  4.97544689E-01  7.86487859E+00
  24   24   5      F    9   --   9.76981092E+01  9.81307315E+00  1.21310502E-01  7.86023078E+00
  25   25   15     F    9   --   9.24354849E+01  9.78221581E+00  6.86575272E-01  7.82879697E+00
  26   26   10     F    9   --   9.86762306E+01  9.83119311E+00 -3.57785164E-01  7.83379178E+00
  27   27   3      F    9   --   1.00532109E+02  9.84473132E+00  3.49241623E-02  7.86317967E+00
  28   28   16     F    9   --   8.87180605E+01  9.77596387E+00  1.92824642E-02  7.82735885E+00
  29   29   12     F    9   --   1.06171890E+02  9.83141600E+00 -2.50423857E-01  7.84507279E+00
  30   30   16     F    9   --   8.87180605E+01  9.77596387E+00  1.92824630E-02  7.82735885E+00
  31   31   11     F    9   --   9.79151790E+01  9.81789420E+00 -2.38250072E-01  7.83550959E+00
  32   32   15     F    9   --   9.24354849E+01  9.78221581E+00  6.86575271E-01  7.82879697E+00
  33   33   17     Mg   12  --   3.11306211E+01  1.03375620E+01 -3.28722877E-01  2.90673160E-01
  34   34   18     Mg   12  --   3.13528187E+01  1.00289400E+01  1.56880254E-02  2.83402790E-01
  35   35   17     Mg   12  --   3.11306211E+01  1.03375620E+01 -3.28722877E-01  2.90673160E-01
  36   36   18     Mg   12  --   3.13528187E+01  1.00289400E+01  1.56880254E-02  2.83402790E-01
  37   37   19     Mg   12  --   3.13556288E+01  1.09391683E+01 -5.56090396E-01  2.82068188E-01
  38   38   19     Mg   12  --   3.13556288E+01  1.09391683E+01 -5.56090396E-01  2.82068188E-01
  39   39   20     Mg   12  --   3.14296753E+01  1.01617782E+01 -1.83644699E-02  2.77902598E-01
  40   40   21     Mg   12  --   3.39317204E+01  1.01766487E+01  1.60088632E-01  2.82980725E-01
  41   41   21     Mg   12  --   3.39317204E+01  1.01766487E+01  1.60088632E-01  2.82980725E-01
  42   42   20     Mg   12  --   3.14296753E+01  1.01617782E+01 -1.83644699E-02  2.77902598E-01
  43   43   22     Sn   50  --   1.51961269E+02  4.68681785E+01 -1.25605824E-01  1.25238832E+01
  44   44   23     Sn   50  --   1.46397300E+02  4.72076575E+01 -3.01931614E-01  1.24548558E+01
  45   45   23     Sn   50  --   1.46397300E+02  4.72076575E+01 -3.01931613E-01  1.24548558E+01
  46   46   22     Sn   50  --   1.51961269E+02  4.68681785E+01 -1.25605824E-01  1.25238832E+01
  47   47   24     Sn   50  --   1.46670228E+02  5.08173315E+01 -1.64968065E-01  1.25327390E+01
  48   48   25     Sn   50  --   1.46854607E+02  4.72346424E+01  1.19405738E-01  1.25170933E+01
  49   49   24     Sn   50  --   1.46670228E+02  5.08173315E+01 -1.64968065E-01  1.25327390E+01
  50   50   25     Sn   50  --   1.46854607E+02  4.72346424E+01  1.19405738E-01  1.25170933E+01
------------------------------------------------------------------------------------------------
  Sum                            4.58710860E+03  8.00932320E+02 -2.80498957E-11  3.52000011E+02
```

critic2 took 5.3 s, reading the grids included, with 16 threads (Intel(R) Xeon(R) Processor).

Then they were found with those settings in the hybrid HSE06.

```
       N       E                     dE             d eps       ncg     rms          rms(c)
DAV:   1    -0.316375916618E+03   -0.31638E+03   -0.82605E+00  1200   0.117E+01    0.112E+00
DAV:   2    -0.316483695126E+03   -0.10778E+00   -0.63815E-01  1456   0.716E+00    0.105E+00
DAV:   3    -0.316495432154E+03   -0.11737E-01   -0.29749E-02  1216   0.981E-01    0.825E-01
DAV:   4    -0.316500038961E+03   -0.46068E-02   -0.46223E-03   712   0.646E-01    0.631E-01
DAV:   5    -0.316502436936E+03   -0.23980E-02   -0.11558E-03   504   0.532E-01    0.477E-01
DAV:   6    -0.316503815109E+03   -0.13782E-02   -0.23546E-03   584   0.494E-01    0.361E-01
DAV:   7    -0.316504630170E+03   -0.81506E-03   -0.12661E-03   512   0.495E-01    0.274E-01
DAV:   8    -0.316505115067E+03   -0.48490E-03   -0.91541E-04   448   0.450E-01    0.204E-01
DAV:   9    -0.316505413337E+03   -0.29827E-03   -0.75338E-04   432   0.477E-01    0.155E-01
DAV:  10    -0.316505616306E+03   -0.20297E-03   -0.70047E-04   432   0.433E-01    0.114E-01
DAV:  11    -0.316505766489E+03   -0.15018E-03   -0.67635E-04   432   0.448E-01    0.880E-02
DAV:  12    -0.316505882073E+03   -0.11558E-03   -0.60337E-04   432   0.406E-01    0.646E-02
DAV:  13    -0.316505975816E+03   -0.93743E-04   -0.56165E-04   432   0.401E-01    0.513E-02
DAV:  14    -0.316506051489E+03   -0.75673E-04   -0.48890E-04   408   0.369E-01
   1 F= -.31650605E+03 E0= -.31650605E+03  d E =-.336395E-21
```

```
* Integrated atomic properties
# Integrable properties 1 to 4
# Id   cp   ncp   Name  Z   mult     Volume            Pop             Lap          electrons
  1    1    1      O    8   --   8.78930253E+01  9.57925992E+00  1.08557642E-01  7.32879801E+00
  2    2    2      O    8   --   9.13922194E+01  9.35760997E+00  2.26461275E-01  7.34504420E+00
  3    3    2      O    8   --   9.13922224E+01  9.35761041E+00  2.26462025E-01  7.34504436E+00
  4    4    1      O    8   --   8.78930368E+01  9.57925960E+00  1.08555392E-01  7.32879824E+00
  5    5    3      F    9   --   1.00537341E+02  9.84360369E+00  3.29504636E-02  7.86197740E+00
  6    6    4      F    9   --   9.65837925E+01  9.86386305E+00  1.96753504E-01  7.85843329E+00
  7    7    4      F    9   --   9.65837782E+01  9.86386402E+00  1.96753826E-01  7.85843302E+00
  8    8    5      F    9   --   9.76209249E+01  9.81119529E+00  1.18082279E-01  7.85830630E+00
  9    9    6      F    9   --   1.00572013E+02  9.99976465E+00  5.07737203E-01  7.86422084E+00
  10   10   7      F    9   --   9.91439665E+01  9.89134790E+00 -7.91450957E-02  7.86845769E+00
  11   11   8      F    9   --   9.74514834E+01  9.84389082E+00 -8.55976021E-02  7.86127763E+00
  12   12   7      F    9   --   9.91439533E+01  9.89134827E+00 -7.91448878E-02  7.86845764E+00
  13   13   9      F    9   --   9.59482667E+01  9.79665520E+00  4.10820442E-02  7.84014028E+00
  14   14   10     F    9   --   9.88150976E+01  9.83852348E+00 -3.42147882E-01  7.84119198E+00
  15   15   9      F    9   --   9.59482726E+01  9.79665524E+00  4.10816883E-02  7.84014048E+00
  16   16   11     F    9   --   9.81375287E+01  9.82614523E+00 -2.38667481E-01  7.84366006E+00
  17   17   12     F    9   --   1.06387353E+02  9.83975533E+00 -2.16272704E-01  7.85355808E+00
  18   18   13     F    9   --   1.01678725E+02  9.85273708E+00  1.90023552E-01  7.85828764E+00
  19   19   13     F    9   --   1.01678727E+02  9.85273760E+00  1.90032895E-01  7.85828802E+00
  20   20   8      F    9   --   9.74514781E+01  9.84389058E+00 -8.55975810E-02  7.86127778E+00
  21   21   14     F    9   --   9.05892001E+01  9.84897847E+00  1.34353410E-01  7.87164394E+00
  22   22   14     F    9   --   9.05892047E+01  9.84897886E+00  1.34353633E-01  7.87164410E+00
  23   23   6      F    9   --   1.00572010E+02  9.99976463E+00  5.07737835E-01  7.86422100E+00
  24   24   5      F    9   --   9.76209210E+01  9.81119550E+00  1.18082094E-01  7.85830629E+00
  25   25   15     F    9   --   9.26924686E+01  9.79131918E+00  6.35533679E-01  7.83786241E+00
  26   26   10     F    9   --   9.88151025E+01  9.83852306E+00 -3.42146620E-01  7.84119216E+00
  27   27   3      F    9   --   1.00537341E+02  9.84360363E+00  3.29521589E-02  7.86197731E+00
  28   28   16     F    9   --   8.89343038E+01  9.78496865E+00  1.92339111E-02  7.83634631E+00
  29   29   12     F    9   --   1.06387369E+02  9.83975517E+00 -2.16271197E-01  7.85355846E+00
  30   30   16     F    9   --   8.89343174E+01  9.78496893E+00  1.92337072E-02  7.83634662E+00
  31   31   11     F    9   --   9.81375302E+01  9.82614492E+00 -2.38665757E-01  7.84365958E+00
  32   32   15     F    9   --   9.26924441E+01  9.79131891E+00  6.35529126E-01  7.83786188E+00
  33   33   17     Mg   12  --   3.11932245E+01  1.03409759E+01 -3.28381995E-01  2.93603329E-01
  34   34   18     Mg   12  --   3.14250544E+01  1.00323100E+01  1.98025039E-02  2.86271181E-01
  35   35   17     Mg   12  --   3.11932232E+01  1.03409760E+01 -3.28381946E-01  2.93603321E-01
  36   36   18     Mg   12  --   3.14250559E+01  1.00323100E+01  1.98024811E-02  2.86271154E-01
  37   37   19     Mg   12  --   3.14269506E+01  1.09425215E+01 -5.69673435E-01  2.84933097E-01
  38   38   19     Mg   12  --   3.14269500E+01  1.09425215E+01 -5.69673665E-01  2.84933095E-01
  39   39   20     Mg   12  --   3.15001888E+01  1.01653859E+01 -2.41949188E-02  2.81041701E-01
  40   40   21     Mg   12  --   3.39892916E+01  1.01801582E+01  1.71080697E-01  2.86093632E-01
  41   41   21     Mg   12  --   3.39892936E+01  1.01801583E+01  1.71081056E-01  2.86093793E-01
  42   42   20     Mg   12  --   3.15001856E+01  1.01653857E+01 -2.41949748E-02  2.81041704E-01
  43   43   22     Sn   50  --   1.51215957E+02  4.68419921E+01 -1.30556918E-01  1.24984443E+01
  44   44   23     Sn   50  --   1.45742921E+02  4.71818748E+01 -3.07948282E-01  1.24296457E+01
  45   45   23     Sn   50  --   1.45742922E+02  4.71818757E+01 -3.07947758E-01  1.24296461E+01
  46   46   22     Sn   50  --   1.51216069E+02  4.68420262E+01 -1.30546184E-01  1.24984461E+01
  47   47   24     Sn   50  --   1.46381553E+02  5.07992579E+01 -1.73435657E-01  1.25152145E+01
  48   48   25     Sn   50  --   1.46301370E+02  4.72123077E+01  9.43579120E-02  1.24955494E+01
  49   49   24     Sn   50  --   1.46381554E+02  5.07992592E+01 -1.73434382E-01  1.25152149E+01
  50   50   25     Sn   50  --   1.46301418E+02  4.72123293E+01  9.43589304E-02  1.24955507E+01
------------------------------------------------------------------------------------------------
  Sum                            4.58710860E+03  8.00932863E+02 -1.06803316E-11  3.52000011E+02
```

The error bar is the root of the sum of the squares of the two changes in each element's mean. It covers the settings and the choice between these two functionals, and not the choice of how to divide space.

| Element | First run (e) | Lighter settings (e) | HSE06 (e) | ± |
| --- | --- | --- | --- | --- |
| Mg | +1.718 | +1.717 | +1.714 | 0.003 |
| Sn | +1.493 | +1.493 | +1.515 | 0.022 |
| O | -1.321 | -1.323 | -1.337 | 0.014 |
| F | -0.851 | -0.851 | -0.854 | 0.003 |

Hirshfeld's rule divides space otherwise. It shares the density at each point among the atoms in proportion to their free, neutral densities, and usually gives smaller charges. Here it was applied to the smooth valence density of the first run.

```
* Integrated atomic properties
# Integrable properties 1 to 4
# Id   cp   ncp   Name  Z   mult     Volume            Pop             Lap          electrons
  1    1    1      O    8   --   5.37846102E+01  8.32713665E+00 -2.54968906E+00  6.34366133E+00
  2    2    2      O    8   --   5.46524299E+01  8.35851324E+00 -2.55892743E+00  6.34940899E+00
  3    3    2      O    8   --   5.46524299E+01  8.35851324E+00 -2.55892743E+00  6.34940899E+00
  4    4    1      O    8   --   5.37846102E+01  8.32713665E+00 -2.54968906E+00  6.34366133E+00
  5    5    3      F    9   --   6.10232392E+01  9.18205597E+00 -2.55723276E+00  7.17839669E+00
  6    6    4      F    9   --   5.71828200E+01  9.22756804E+00 -2.64334789E+00  7.15682774E+00
  7    7    4      F    9   --   5.71828200E+01  9.22756804E+00 -2.64334789E+00  7.15682774E+00
  8    8    5      F    9   --   5.82303673E+01  9.17877011E+00 -2.63159028E+00  7.15719162E+00
  9    9    6      F    9   --   6.17840308E+01  9.27752236E+00 -2.51945098E+00  7.19345788E+00
  10   10   7      F    9   --   5.83150707E+01  9.37832725E+00 -2.65056253E+00  7.16513368E+00
  11   11   8      F    9   --   5.78431118E+01  9.22082124E+00 -2.60812535E+00  7.17164520E+00
  12   12   7      F    9   --   5.83150707E+01  9.37832725E+00 -2.65056253E+00  7.16513368E+00
  13   13   9      F    9   --   6.02958982E+01  9.23290217E+00 -2.40460952E+00  7.21775272E+00
  14   14   10     F    9   --   6.15124672E+01  9.21691427E+00 -2.40259809E+00  7.21348263E+00
  15   15   9      F    9   --   6.02958982E+01  9.23290217E+00 -2.40460952E+00  7.21775272E+00
  16   16   11     F    9   --   6.17940091E+01  9.24052509E+00 -2.34283555E+00  7.23263679E+00
  17   17   12     F    9   --   6.37510825E+01  9.23796888E+00 -2.36547706E+00  7.22422619E+00
  18   18   13     F    9   --   6.21441622E+01  9.20164260E+00 -2.41726838E+00  7.21478661E+00
  19   19   13     F    9   --   6.21441622E+01  9.20164260E+00 -2.41726838E+00  7.21478661E+00
  20   20   8      F    9   --   5.78431118E+01  9.22082124E+00 -2.60812535E+00  7.17164520E+00
  21   21   14     F    9   --   5.56697520E+01  9.18442826E+00 -2.69490175E+00  7.16615989E+00
  22   22   14     F    9   --   5.56697520E+01  9.18442826E+00 -2.69490175E+00  7.16615989E+00
  23   23   6      F    9   --   6.17840308E+01  9.27752236E+00 -2.51945098E+00  7.19345788E+00
  24   24   5      F    9   --   5.82303673E+01  9.17877011E+00 -2.63159028E+00  7.15719162E+00
  25   25   15     F    9   --   5.93507882E+01  9.33157262E+00 -2.43766058E+00  7.21165987E+00
  26   26   10     F    9   --   6.15124672E+01  9.21691427E+00 -2.40259809E+00  7.21348263E+00
  27   27   3      F    9   --   6.10232392E+01  9.18205597E+00 -2.55723276E+00  7.17839669E+00
  28   28   16     F    9   --   5.76983421E+01  9.20171565E+00 -2.44921717E+00  7.20563938E+00
  29   29   12     F    9   --   6.37510825E+01  9.23796888E+00 -2.36547706E+00  7.22422619E+00
  30   30   16     F    9   --   5.76983421E+01  9.20171565E+00 -2.44921717E+00  7.20563938E+00
  31   31   11     F    9   --   6.17940091E+01  9.24052509E+00 -2.34283555E+00  7.23263679E+00
  32   32   15     F    9   --   5.93507882E+01  9.33157262E+00 -2.43766058E+00  7.21165987E+00
  33   33   17     Mg   12  --   1.09130469E+02  1.15443975E+01  5.12256437E+00  1.69478370E+00
  34   34   18     Mg   12  --   1.10585078E+02  1.15457701E+01  5.22410333E+00  1.68094123E+00
  35   35   17     Mg   12  --   1.09130469E+02  1.15443975E+01  5.12256437E+00  1.69478370E+00
  36   36   18     Mg   12  --   1.10585078E+02  1.15457701E+01  5.22410333E+00  1.68094123E+00
  37   37   19     Mg   12  --   1.08594925E+02  1.18918164E+01  5.18688567E+00  1.68788336E+00
  38   38   19     Mg   12  --   1.08594925E+02  1.18918164E+01  5.18688567E+00  1.68788336E+00
  39   39   20     Mg   12  --   1.12458480E+02  1.15452571E+01  5.31437393E+00  1.71056584E+00
  40   40   21     Mg   12  --   1.26365620E+02  1.15680479E+01  4.86321660E+00  1.67055677E+00
  41   41   21     Mg   12  --   1.26365620E+02  1.15680479E+01  4.86321660E+00  1.67055677E+00
  42   42   20     Mg   12  --   1.12458480E+02  1.15452571E+01  5.31437393E+00  1.71056584E+00
  43   43   22     Sn   50  --   1.99515411E+02  4.79045695E+01  3.54959534E+00  1.35068584E+01
  44   44   23     Sn   50  --   1.94261296E+02  4.82240733E+01  3.97130788E+00  1.35193344E+01
  45   45   23     Sn   50  --   1.94261296E+02  4.82240733E+01  3.97130788E+00  1.35193344E+01
  46   46   22     Sn   50  --   1.99515411E+02  4.79045695E+01  3.54959534E+00  1.35068584E+01
  47   47   24     Sn   50  --   1.92127642E+02  4.78968808E+01  3.51379658E+00  1.35697033E+01
  48   48   25     Sn   50  --   1.95483198E+02  4.79696669E+01  3.48765068E+00  1.35573058E+01
  49   49   24     Sn   50  --   1.92127642E+02  4.78968808E+01  3.51379658E+00  1.35697033E+01
  50   50   25     Sn   50  --   1.95483198E+02  4.79696669E+01  3.48765068E+00  1.35573058E+01
------------------------------------------------------------------------------------------------
  Sum                            4.58710860E+03  7.92177728E+02 -8.45847836E-11  3.52000000E+02
```

critic2 took 30.0 s, reading the grids included, with 16 threads (Intel(R) Xeon(R) Processor).

| Element | Valence | Mean N | Hirshfeld charge (e) | Bader charge (e) |
| --- | --- | --- | --- | --- |
| Mg | 2 | 1.689 | +0.311 | +1.718 |
| Sn | 14 | 13.538 | +0.462 | +1.493 |
| O | 6 | 6.347 | -0.347 | -1.321 |
| F | 7 | 7.194 | -0.193 | -0.851 |

The nominal charges are oxidation states that were assumed with the composition, and not calculated, so they need not be this structure's. Against them the mean Bader charges are Mg +1.72 for +2 (86%), Sn +1.49 for +2 (75%), O -1.32 for -2 (66%) and F -0.85 for -1 (85%).

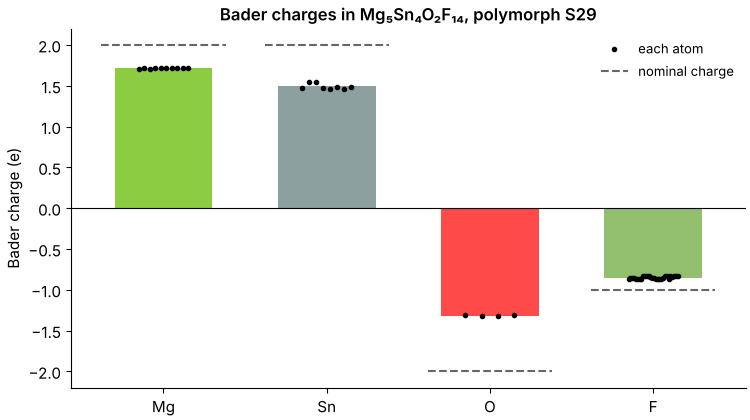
The Bader charge of each atom (dots) and each element's mean (bars), with the assumed nominal charges (dashed).

Neighbours are pairs with no third atom in the sphere that they span, and within 1.2 times either atom's nearest distance, with each distance scaled by the two covalent radii. A contact with under a fifth of the density of the densest one between the same elements is left out, as is one whose line dips twice. Along each pair's straight line the density of all electrons was interpolated, and its least value found. That lies close to the bond critical point of an unbent bond. It is low where closed shells touch, and higher where electrons are shared. Its place divides the distance into two radii.

| Pair | Distance (Å) | In the cell | Least density (e/Å³) | First radius (Å) | Second radius (Å) |
| --- | --- | --- | --- | --- | --- |
| Sn3–O2 | 2.099 | 2 | 0.615 | 1.07 | 1.03 |
| Sn3–O1 | 2.115 | 2 | 0.600 | 1.08 | 1.04 |
| Sn4–O2 | 2.116 | 2 | 0.594 | 1.08 | 1.04 |
| Sn1–O1 | 2.120 | 2 | 0.596 | 1.08 | 1.04 |
| Sn2–O2 | 2.126 | 2 | 0.581 | 1.08 | 1.04 |
| Sn4–O1 | 2.167 | 2 | 0.532 | 1.11 | 1.06 |
| Sn2–F14 | 2.119 | 2 | 0.512 | 1.10 | 1.02 |
| Sn3–F7 | 2.158 | 2 | 0.462 | 1.12 | 1.04 |
| Sn4–F8 | 2.163 | 2 | 0.458 | 1.12 | 1.04 |
| Sn1–F13 | 2.174 | 2 | 0.451 | 1.13 | 1.04 |
| Sn1–F10 | 2.194 | 2 | 0.428 | 1.14 | 1.05 |
| Sn2–F9 | 2.228 | 2 | 0.396 | 1.14 | 1.09 |
| Mg3–F2 | 1.902 | 2 | 0.364 | 0.86 | 1.05 |
| Mg5–F6 | 1.912 | 2 | 0.355 | 0.86 | 1.05 |
| Mg5–F10 | 1.927 | 2 | 0.338 | 0.87 | 1.06 |
| Mg1–F3 | 1.930 | 2 | 0.335 | 0.85 | 1.08 |
| Mg5–F8 | 1.938 | 2 | 0.328 | 0.85 | 1.09 |
| Mg1–F11 | 1.944 | 2 | 0.332 | 0.86 | 1.09 |
| Mg4–F14 | 1.948 | 2 | 0.315 | 0.86 | 1.09 |
| Mg1–F5 | 1.950 | 2 | 0.319 | 0.86 | 1.09 |
| Mg4–F7 | 1.951 | 2 | 0.311 | 0.86 | 1.09 |
| Mg5–F4 | 1.958 | 2 | 0.316 | 0.86 | 1.10 |
| Mg2–F1 | 1.966 | 2 | 0.306 | 0.87 | 1.10 |
| Mg2–F11 | 1.967 | 2 | 0.309 | 0.87 | 1.10 |
| Mg4–F9 | 1.967 | 2 | 0.301 | 0.87 | 1.10 |
| Mg3–F3 | 1.971 | 2 | 0.300 | 0.87 | 1.10 |
| Mg2–F2 | 1.985 | 2 | 0.286 | 0.87 | 1.11 |
| Mg2–F12 | 1.987 | 2 | 0.284 | 0.87 | 1.11 |
| Mg4–F5 | 1.988 | 2 | 0.281 | 0.87 | 1.11 |
| Mg2–F3 | 1.992 | 2 | 0.280 | 0.88 | 1.12 |
| Mg3–F13 | 1.997 | 2 | 0.274 | 0.88 | 1.12 |
| Mg1–F1 | 1.998 | 2 | 0.280 | 0.88 | 1.12 |
| Mg3–F1 | 2.011 | 2 | 0.277 | 0.88 | 1.13 |
| Mg3–F12 | 2.020 | 2 | 0.260 | 0.89 | 1.13 |
| Mg1–F4 | 2.023 | 2 | 0.268 | 0.89 | 1.13 |
| Mg5–F5 | 2.027 | 2 | 0.255 | 0.89 | 1.14 |
| Mg4–F2 | 2.030 | 2 | 0.249 | 0.89 | 1.14 |
| Mg2–F6 | 2.031 | 2 | 0.253 | 0.89 | 1.14 |
| Mg1–F12 | 2.045 | 2 | 0.247 | 0.90 | 1.15 |
| Mg3–F4 | 2.063 | 2 | 0.234 | 0.91 | 1.16 |
| Mg4–F6 | 2.064 | 2 | 0.227 | 0.91 | 1.16 |
| Mg1–Mg3 | 2.772 | 2 | 0.106 | 1.55 | 1.22 |

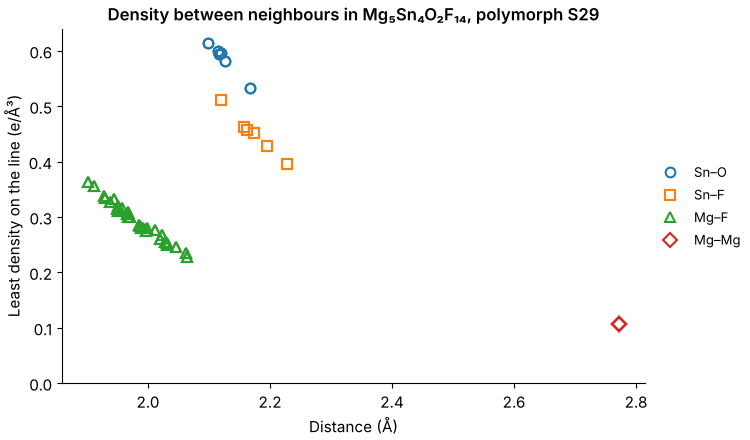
The least electron density on the straight line between each pair of neighbours, against their distance.

This is the density in e/Å³ along the densest contact of each pair of elements, against the share of the way from the first atom to the second.

| Share | Sn–O, 2.10 Å | Sn–F, 2.12 Å | Mg–F, 1.90 Å | Mg–Mg, 2.77 Å |
| --- | --- | --- | --- | --- |
| 0.15 | 31.3 | 30.8 | 20.2 | 6.54 |
| 0.20 | 20.3 | 19.8 | 9 | 1.84 |
| 0.25 | 10.6 | 10.2 | 3.8 | 0.549 |
| 0.30 | 4.88 | 4.68 | 1.61 | 0.209 |
| 0.35 | 2.26 | 2.15 | 0.745 | 0.126 |
| 0.40 | 1.16 | 1.09 | 0.43 | 0.109 |
| 0.45 | 0.739 | 0.658 | 0.364 | 0.107 |
| 0.50 | 0.617 | 0.52 | 0.433 | 0.107 |
| 0.55 | 0.66 | 0.543 | 0.617 | 0.106 |
| 0.60 | 0.839 | 0.709 | 0.955 | 0.108 |
| 0.65 | 1.2 | 1.08 | 1.54 | 0.124 |
| 0.70 | 1.8 | 1.78 | 2.51 | 0.208 |
| 0.75 | 2.78 | 3.05 | 4.13 | 0.548 |
| 0.80 | 4.23 | 5.26 | 6.69 | 1.84 |
| 0.85 | 6.12 | 8.65 | 10.2 | 6.54 |

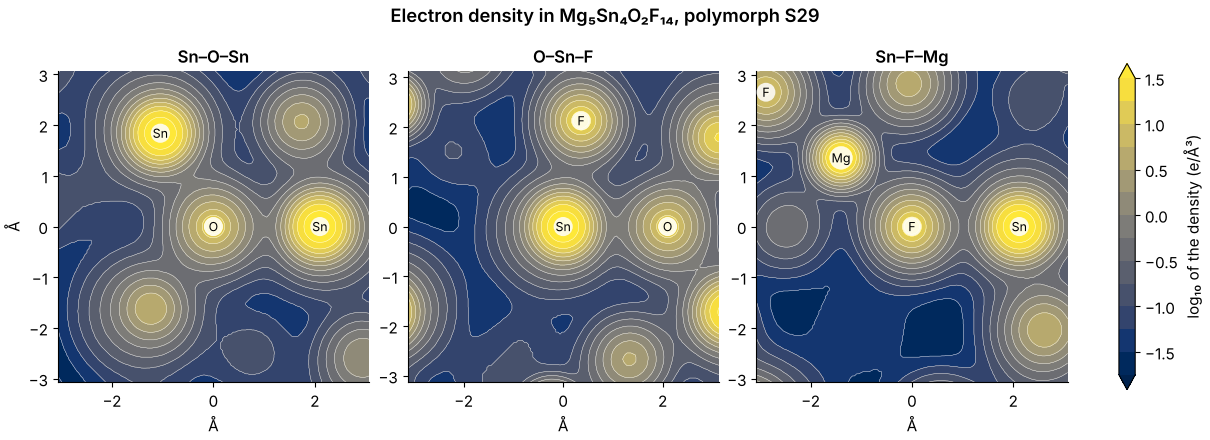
The density of all electrons in planes through Sn–O–Sn, O–Sn–F and Sn–F–Mg, with contours a quarter of a decade apart. Atoms within 0.35 Å of a plane are labelled.

The electron localisation function, ELF, is near 1 where electrons pair, 0.5 in a uniform gas, and near 0 between closed shells. It was found from the smooth valence orbitals on a grid of 36×60×80 points, so it is only qualitative near a nucleus, and means nothing inside the cores. These are its values along the same lines.

| Share | Sn–O | Sn–F | Mg–F | Mg–Mg |
| --- | --- | --- | --- | --- |
| 0.25 | 0.04 | 0.04 | 0.05 | 0.01 |
| 0.30 | 0.11 | 0.11 | 0.15 | 0.02 |
| 0.35 | 0.19 | 0.19 | 0.29 | 0.03 |
| 0.40 | 0.23 | 0.22 | 0.44 | 0.04 |
| 0.45 | 0.23 | 0.19 | 0.57 | 0.04 |
| 0.50 | 0.26 | 0.17 | 0.67 | 0.04 |
| 0.55 | 0.39 | 0.24 | 0.75 | 0.04 |
| 0.60 | 0.61 | 0.46 | 0.81 | 0.04 |
| 0.65 | 0.78 | 0.69 | 0.84 | 0.03 |
| 0.70 | 0.83 | 0.80 | 0.85 | 0.02 |
| 0.75 | 0.83 | 0.82 | 0.83 | 0.01 |

| Pair | Mean ELF where the density is least |
| --- | --- |
| Sn–O | 0.27 |
| Sn–F | 0.16 |
| Mg–F | 0.49 |
| Mg–Mg | 0.04 |

Only the outer shell of Mg counts in this ELF, which raises it beside that element even where a bond is ionic. A high value there doesn't show covalent bonding.

Its maxima above 0.6 that lie over 0.45 Å from every nucleus mark bonding pairs, lone pairs, or the closed outer shell of an anion or a cation. One this close to a heavy atom can lie inside its core. In a void with almost no density the function is unreliable. Those over 0.5 Å beyond the nearest atom's covalent radius aren't listed. This is the highest beside each site.

| Nearest site | ELF | Fractional position | Distance (Å) | Next nearest | Its distance (Å) |
| --- | --- | --- | --- | --- | --- |
| O1 | 0.87 | 0.694 0.267 0.375 | 0.57 | Sn2 | 2.14 |
| Sn2 | 0.87 | 0.833 0.233 0.175 | 1.60 | F1 | 2.61 |
| O2 | 0.86 | 0.806 0.733 0.612 | 0.58 | Sn4 | 2.20 |
| Sn1 | 0.86 | 0.194 0.000 0.275 | 1.58 | Mg5 | 1.95 |
| F1 | 0.85 | 0.028 0.200 0.038 | 0.55 | Mg2 | 2.11 |
| F13 | 0.85 | 0.583 0.817 0.775 | 0.55 | Sn1 | 2.25 |
| F11 | 0.85 | 0.500 0.033 0.100 | 0.54 | Mg2 | 2.19 |
| F4 | 0.85 | 0.861 0.983 0.100 | 0.53 | Mg3 | 2.15 |
| F9 | 0.85 | 0.889 0.050 0.700 | 0.54 | Mg4 | 2.19 |
| F8 | 0.85 | 0.028 0.850 0.412 | 0.55 | Mg5 | 2.06 |
| F14 | 0.85 | 0.750 0.533 0.338 | 0.54 | Mg4 | 1.97 |
| F3 | 0.85 | 0.444 0.767 0.962 | 0.57 | Mg1 | 2.10 |
| F7 | 0.85 | 0.611 0.683 0.425 | 0.56 | Mg4 | 2.17 |
| F10 | 0.85 | 0.167 0.550 0.688 | 0.55 | Mg5 | 2.19 |
| F5 | 0.85 | 0.333 0.750 0.225 | 0.59 | Mg4 | 1.44 |
| F2 | 0.85 | 0.361 0.500 0.100 | 0.60 | Mg3 | 1.33 |
| F6 | 0.84 | 0.667 0.683 0.212 | 0.55 | Mg4 | 1.52 |
| F12 | 0.84 | 0.083 0.950 0.888 | 0.51 | Mg3 | 2.18 |
| Sn3 | 0.80 | 0.472 0.017 0.488 | 1.49 | F7 | 2.49 |
| Sn4 | 0.79 | 0.000 0.500 0.475 | 1.44 | F14 | 2.30 |

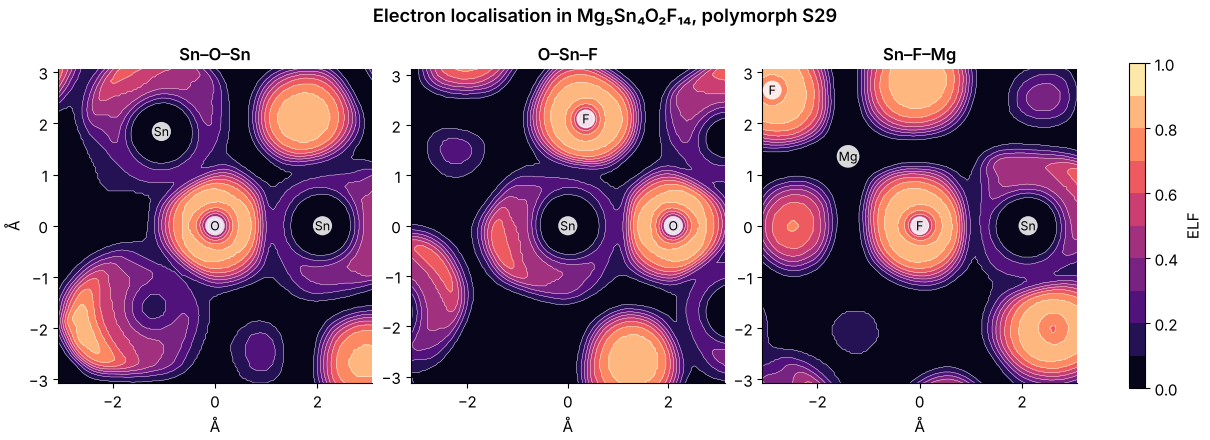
The electron localisation function of the valence electrons in planes through Sn–O–Sn, O–Sn–F and Sn–F–Mg. Atoms within 0.35 Å of a plane are labelled, and values inside their cores mean nothing. Any specks or ragged edges where the density is low are numerical noise.

VASP averages an electron's electrostatic energy in the smooth density over a small sphere round each nucleus. Between atoms of one element, a lower energy tends to bind the core electrons more tightly. It isn't a core level, which also feels exchange and correlation, and the true shape of the atom's own shells inside its sphere. So calculated core levels can split by more or less. These are VASP's values in eV, with the atoms in order of atomic number.

```
 average (electrostatic) potential at core
       1-121.0805       2-121.0019       3-121.0019       4-121.0805       5-119.5393
       6-119.9959       7-119.9959       8-119.9538       9-119.2630      10-119.9936
      11-119.7302      12-119.9936      13-119.3932      14-119.6196      15-119.3932
      16-119.0833      17-119.5758      18-119.1114      19-119.1114      20-119.7302
      21-119.9051      22-119.9051      23-119.2630      24-119.9538      25-119.5028
      26-119.6196      27-119.5393      28-119.5224      29-119.5758      30-119.5224
      31-119.0833      32-119.5028      33 -40.4657      34 -40.5018      35 -40.4657
      36 -40.5018      37 -40.6344      38 -40.6344      39 -40.3341      40 -40.6413
      41 -40.6413      42 -40.3341      43 -83.0573      44 -82.6305      45 -82.6305
      46 -83.0573      47 -82.6562      48 -82.6445      49 -82.6562      50 -82.6445
```

| Site | Energy at the core (eV) | Below the element's mean (eV) | Madelung potential of the Bader charges (V) | Of the nominal charges (V) |
| --- | --- | --- | --- | --- |
| Mg1 | -40.466 | -0.05 | -17.34 | -19.55 |
| Mg2 | -40.502 | -0.01 | -18.19 | -20.61 |
| Mg3 | -40.634 | +0.12 | -18.01 | -20.47 |
| Mg4 | -40.334 | -0.18 | -19.86 | -23.15 |
| Mg5 | -40.641 | +0.13 | -17.80 | -20.43 |
| Sn1 | -83.057 | +0.31 | -13.93 | -19.03 |
| Sn2 | -82.630 | -0.12 | -16.22 | -21.44 |
| Sn3 | -82.656 | -0.09 | -15.67 | -22.15 |
| Sn4 | -82.644 | -0.10 | -15.59 | -21.84 |
| O1 | -121.081 | +0.04 | +12.01 | +17.18 |
| O2 | -121.002 | -0.04 | +12.43 | +17.46 |
| F1 | -119.539 | -0.05 | +11.85 | +14.37 |
| F2 | -119.996 | +0.41 | +11.51 | +13.75 |
| F3 | -119.954 | +0.37 | +12.22 | +14.79 |
| F4 | -119.263 | -0.32 | +11.73 | +14.22 |
| F5 | -119.994 | +0.41 | +12.15 | +14.44 |
| F6 | -119.730 | +0.15 | +11.14 | +13.21 |
| F7 | -119.393 | -0.19 | +8.00 | +9.30 |
| F8 | -119.620 | +0.03 | +8.64 | +10.14 |
| F9 | -119.083 | -0.50 | +7.54 | +8.83 |
| F10 | -119.576 | -0.01 | +9.80 | +11.79 |
| F11 | -119.111 | -0.47 | +10.64 | +13.20 |
| F12 | -119.905 | +0.32 | +11.96 | +14.40 |
| F13 | -119.503 | -0.08 | +8.46 | +10.29 |
| F14 | -119.522 | -0.06 | +7.94 | +9.24 |

The Madelung potentials are Ewald sums over point charges at the other nuclei. A higher one binds electrons more tightly, but it leaves out the atom's own charge and the shapes of its neighbours, so it need not follow small shifts. Their energy, E = ½ Σ qV, is -8.07 eV per atom with the Bader charges and -12.37 with the nominal ones.

## Thermal expansion and heat capacity of polymorph S29

The phonons here are calculated in the learned interatomic potential that was used for the structure search.

A harmonic crystal doesn't expand. A real one does because its frequencies change with strain, so that straining it can lower the phonons' free energy at the cost of some elastic energy. Two routes are taken. The first expands to first order about the static structure, which gives every direction. The second finds the least of the free energy over several volumes, which also gives the bulk modulus against temperature, but it keeps the static shape of the cell at each volume. Neither includes the change of frequency that the phonons' own amplitudes bring.

### Polymorph S29

The structure (P2_1, 50 atoms) was taken from DFT and relaxed again in the learned potential, since phonons need a structure at rest in the forces that are used. Its volume went from 13.595 to 13.717 Å³ per atom, a change of 0.9%, and the furthest that an atom moved within the cell was 0.064 Å. The conventional cell is then a = 5.539, b = 9.993 and c = 12.597 Å, with α = 90.0°, β = 100.4° and γ = 90.0°.

The force constants come from moving each of the 50 atoms of the primitive cell by ±0.02 Å along three axes, in a supercell of 3500 atoms whose shortest repeat is 38.9 Å. On a mesh of 12×6×4 wave vectors, which avoids Γ, the frequencies reach 18.81 THz and average 8.44 THz. The lowest is 0.18 THz, so none is imaginary.

The mesh's modes are spread as follows, per atom of the crystal. Each mode is divided among the elements by their shares of its kinetic energy.

| Frequency (THz) | All | O | F | Mg | Sn |
| --- | --- | --- | --- | --- | --- |
| 0.00 to 0.63 | 0.0017 | 0.0001 | 0.0005 | 0.0002 | 0.0009 |
| 0.63 to 1.25 | 0.0183 | 0.0008 | 0.0040 | 0.0016 | 0.0120 |
| 1.25 to 1.88 | 0.0918 | 0.0032 | 0.0154 | 0.0050 | 0.0682 |
| 1.88 to 2.51 | 0.1444 | 0.0057 | 0.0299 | 0.0068 | 0.1020 |
| 2.51 to 3.13 | 0.1490 | 0.0050 | 0.0535 | 0.0120 | 0.0785 |
| 3.13 to 3.76 | 0.1421 | 0.0038 | 0.0690 | 0.0151 | 0.0542 |
| 3.76 to 4.39 | 0.1474 | 0.0044 | 0.0981 | 0.0175 | 0.0274 |
| 4.39 to 5.02 | 0.1601 | 0.0048 | 0.1169 | 0.0184 | 0.0201 |
| 5.02 to 5.64 | 0.1472 | 0.0033 | 0.1070 | 0.0189 | 0.0181 |
| 5.64 to 6.27 | 0.1669 | 0.0060 | 0.1144 | 0.0220 | 0.0245 |
| 6.27 to 6.90 | 0.1525 | 0.0073 | 0.0996 | 0.0207 | 0.0248 |
| 6.90 to 7.52 | 0.1244 | 0.0091 | 0.0844 | 0.0196 | 0.0113 |
| 7.52 to 8.15 | 0.1071 | 0.0061 | 0.0699 | 0.0253 | 0.0058 |
| 8.15 to 8.78 | 0.1131 | 0.0088 | 0.0716 | 0.0276 | 0.0050 |
| 8.78 to 9.40 | 0.1182 | 0.0132 | 0.0737 | 0.0262 | 0.0051 |
| 9.40 to 10.03 | 0.1086 | 0.0059 | 0.0673 | 0.0317 | 0.0037 |
| 10.03 to 10.66 | 0.1082 | 0.0024 | 0.0747 | 0.0286 | 0.0026 |
| 10.66 to 11.29 | 0.1018 | 0.0021 | 0.0725 | 0.0249 | 0.0023 |
| 11.29 to 11.91 | 0.0846 | 0.0017 | 0.0535 | 0.0280 | 0.0014 |
| 11.91 to 12.54 | 0.1171 | 0.0047 | 0.0720 | 0.0393 | 0.0010 |
| 12.54 to 13.17 | 0.0958 | 0.0077 | 0.0555 | 0.0319 | 0.0008 |
| 13.17 to 13.79 | 0.1040 | 0.0157 | 0.0496 | 0.0377 | 0.0011 |
| 13.79 to 14.42 | 0.1144 | 0.0136 | 0.0625 | 0.0372 | 0.0011 |
| 14.42 to 15.05 | 0.1018 | 0.0144 | 0.0559 | 0.0304 | 0.0011 |
| 15.05 to 15.67 | 0.0793 | 0.0158 | 0.0400 | 0.0222 | 0.0013 |
| 15.67 to 16.30 | 0.0703 | 0.0302 | 0.0221 | 0.0159 | 0.0021 |
| 16.30 to 16.93 | 0.0376 | 0.0112 | 0.0143 | 0.0112 | 0.0009 |
| 16.93 to 17.55 | 0.0421 | 0.0140 | 0.0157 | 0.0112 | 0.0011 |
| 17.55 to 18.18 | 0.0401 | 0.0139 | 0.0140 | 0.0111 | 0.0012 |
| 18.18 to 18.81 | 0.0099 | 0.0051 | 0.0024 | 0.0018 | 0.0005 |

#### Heat capacity and entropy

With x = hν/kT, a mode adds k·x²eˣ/(eˣ − 1)² to the heat capacity, k[x/(eˣ − 1) − ln(1 − e⁻ˣ)] to the entropy, and hν/2 + kT ln(1 − e⁻ˣ) to the free energy. These are averaged over the mesh, and given per atom. The mean square frequency is 91.89 THz², which corresponds to a Debye temperature of (h/k)·√(5⟨ν²⟩/3) = 594 K.

| T (K) | Free energy (meV) | Energy (meV) | Entropy (k) | Cv (k) | Cv (J/(g K)) |
| --- | --- | --- | --- | --- | --- |
| 0 | 52.39 | 52.39 | 0.0000 | 0.0000 | 0.0000 |
| 30 | 52.33 | 52.54 | 0.0780 | 0.1989 | 0.0462 |
| 40 | 52.24 | 52.77 | 0.1545 | 0.3420 | 0.0795 |
| 50 | 52.06 | 53.13 | 0.2469 | 0.4925 | 0.1145 |
| 75 | 51.25 | 54.59 | 0.5175 | 0.8634 | 0.2007 |
| 100 | 49.82 | 56.82 | 0.8131 | 1.2011 | 0.2792 |
| 125 | 47.74 | 59.74 | 1.1135 | 1.4952 | 0.3475 |
| 150 | 45.02 | 63.23 | 1.4087 | 1.7429 | 0.4051 |
| 200 | 37.74 | 71.59 | 1.9644 | 2.1125 | 0.4910 |
| 250 | 28.18 | 81.25 | 2.4638 | 2.3557 | 0.5475 |
| 300 | 16.58 | 91.78 | 2.9085 | 2.5173 | 0.5851 |
| 350 | 3.18 | 102.87 | 3.3054 | 2.6277 | 0.6107 |
| 400 | −11.84 | 114.37 | 3.6616 | 2.7054 | 0.6288 |
| 450 | −28.32 | 126.16 | 3.9837 | 2.7618 | 0.6419 |
| 500 | −46.13 | 138.15 | 4.2770 | 2.8037 | 0.6516 |
| 600 | −85.27 | 162.58 | 4.7936 | 2.8606 | 0.6649 |
| 700 | −128.54 | 187.39 | 5.2374 | 2.8962 | 0.6731 |
| 800 | −175.38 | 212.46 | 5.6258 | 2.9198 | 0.6786 |
| 900 | −225.37 | 237.69 | 5.9707 | 2.9362 | 0.6824 |
| 1000 | −278.18 | 263.05 | 6.2807 | 2.9481 | 0.6852 |

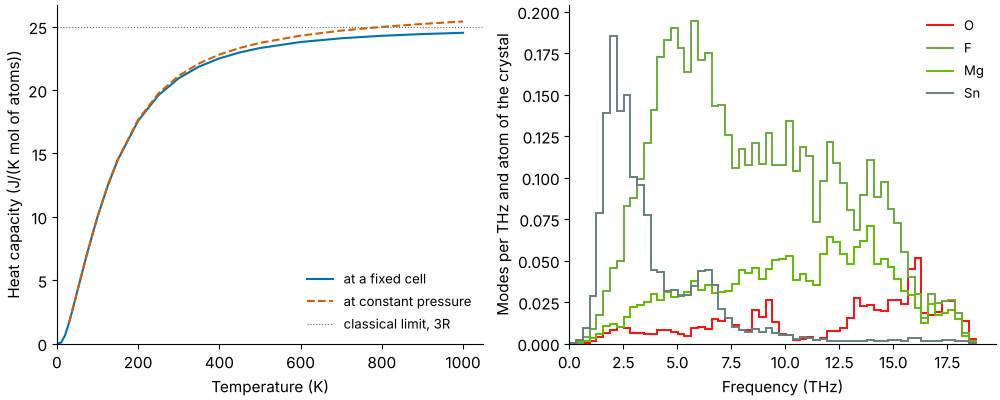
The lattice's heat capacity in S29 (left), and the density of the phonons from which it comes, divided among the elements by their shares of each mode's kinetic energy (right).

#### Stiffness

The cell was strained by ±0.6% in each of the six Voigt directions, with shears as engineering strains, and its atoms were relaxed each time. x, y and z are the Cartesian axes in which the conventional cell's unit vectors are a = (1.000, 0.000, 0.000), b = (0.000, 1.000, 0.000), c = (−0.181, 0.000, 0.984). Stresses are in GPa, and positive in tension.

| Strain | xx | yy | zz | yz | xz | xy | Energy (meV/atom) | Largest shift (Å) |
| --- | --- | --- | --- | --- | --- | --- | --- | --- |
| +xx | 0.562 | 0.186 | 0.106 | 0.000 | 0.003 | 0.000 | 0.148 | 0.015 |
| −xx | −0.578 | −0.196 | −0.111 | 0.000 | −0.003 | 0.000 | 0.152 | 0.015 |
| +yy | 0.185 | 0.490 | 0.160 | 0.000 | −0.021 | 0.000 | 0.130 | 0.014 |
| −yy | −0.197 | −0.506 | −0.170 | 0.000 | 0.022 | 0.000 | 0.129 | 0.014 |
| +zz | 0.105 | 0.161 | 0.532 | 0.000 | 0.002 | 0.000 | 0.140 | 0.023 |
| −zz | −0.111 | −0.170 | −0.550 | 0.000 | −0.002 | 0.000 | 0.144 | 0.022 |
| +yz | −0.001 | −0.002 | −0.002 | 0.201 | 0.000 | −0.018 | 0.055 | 0.008 |
| −yz | −0.001 | −0.002 | −0.002 | −0.201 | 0.000 | 0.018 | 0.055 | 0.008 |
| +xz | 0.001 | −0.023 | −0.001 | 0.000 | 0.153 | 0.000 | 0.042 | 0.008 |
| −xz | −0.004 | 0.021 | −0.005 | 0.000 | −0.155 | 0.000 | 0.043 | 0.008 |
| +xy | −0.002 | −0.002 | −0.001 | −0.018 | 0.000 | 0.202 | 0.055 | 0.008 |
| −xy | −0.002 | −0.002 | −0.001 | 0.018 | 0.000 | −0.202 | 0.055 | 0.008 |

Each column of the stiffness is the difference between two such stresses over 0.012. So C₁₁ = (0.562 − (−0.578))/0.012 = 95.0 GPa. Making the matrix symmetric and giving it the relaxed structure's symmetry changes no entry by more than 0.1 GPa.

| C (GPa) | xx | yy | zz | yz | xz | xy |
| --- | --- | --- | --- | --- | --- | --- |
| xx | 95.0 | 31.8 | 18.1 | 0.0 | 0.5 | 0.0 |
| yy | 31.8 | 83.0 | 27.5 | 0.0 | −3.6 | 0.0 |
| zz | 18.1 | 27.5 | 90.2 | 0.0 | 0.3 | 0.0 |
| yz | 0.0 | 0.0 | 0.0 | 33.5 | 0.0 | −3.0 |
| xz | 0.5 | −3.6 | 0.3 | 0.0 | 25.6 | 0.0 |
| xy | 0.0 | 0.0 | 0.0 | −3.0 | 0.0 | 33.6 |

Its least eigenvalue is 25.2 GPa, so it resists every strain. Its inverse is the compliance S, and one over the sum of S's upper left nine entries is the static bulk modulus under even pressure, 46.9 GPa.

#### Grüneisen parameters

The force constants were calculated again in each of the twelve strained cells. A mode with eigenvector e and angular frequency ω then has γᵢ = −⟨e|∂D/∂εᵢ|e⟩/(2ω²) = −∂ln ω/∂εᵢ, where D is the dynamical matrix, and its volume parameter is the mean of γ along x, y and z. The optical modes at Γ are these. Each tensor is given the relaxed structure's symmetry, since a supercell can have less. Modes within 0.005 THz share their mean. No separate long-range electric term is added to the phonons, so the splitting of longitudinal from transverse optical modes is missing at Γ and rough near it.

| Mode | THz | Mostly | γ xx | γ yy | γ zz | γ volume |
| --- | --- | --- | --- | --- | --- | --- |
| 4 | 1.40 | Sn 88% | 1.89 | 1.41 | 1.71 | 1.67 |
| 5 | 1.53 | Sn 62% | −0.14 | −0.03 | 1.15 | 0.33 |
| 6 | 1.63 | Sn 61% | 0.54 | 0.96 | 1.36 | 0.95 |
| 7 | 1.70 | Sn 65% | 0.45 | 1.53 | 1.69 | 1.22 |
| 8 | 1.99 | Sn 64% | 0.09 | 0.76 | −0.04 | 0.27 |
| 9 | 2.01 | Sn 67% | 0.08 | 0.61 | 1.73 | 0.81 |
| 10 | 2.10 | Sn 53% | 0.11 | 1.60 | 0.12 | 0.61 |
| 11 | 2.18 | Sn 75% | 0.28 | 0.98 | 2.56 | 1.27 |
| 12 | 2.19 | Sn 73% | 0.30 | 0.84 | 1.79 | 0.98 |
| 13 | 2.34 | Sn 46% | −0.65 | 1.15 | 0.77 | 0.42 |
| 14 | 2.35 | Sn 68% | 1.21 | 1.37 | 2.00 | 1.53 |
| 15 | 2.49 | Sn 46% | 0.16 | 0.71 | −0.14 | 0.24 |
| 16 | 2.61 | Sn 60% | 1.62 | 0.83 | 1.70 | 1.38 |
| 17 | 2.69 | Sn 49% | 0.56 | 0.41 | 1.04 | 0.67 |
| 18 | 2.69 | Sn 55% | 0.56 | 0.41 | 1.04 | 0.67 |
| 19 | 2.70 | Sn 64% | 1.19 | 0.77 | 0.59 | 0.85 |
| 20 | 2.91 | F 58% | 1.33 | −0.08 | 0.82 | 0.69 |
| 21 | 2.94 | F 46% | 0.25 | 0.08 | 1.13 | 0.49 |
| 22 | 3.07 | F 51% | 0.59 | −0.08 | 2.12 | 0.87 |
| 23 | 3.26 | F 54% | 0.38 | 0.30 | 0.20 | 0.29 |
| 24 | 3.40 | F 51% | 1.22 | 0.58 | 1.19 | 1.00 |
| 25 | 3.40 | Sn 65% | 0.52 | 0.89 | 1.17 | 0.86 |
| 26 | 3.56 | Sn 48% | 0.93 | 0.89 | 0.51 | 0.78 |
| 27 | 3.58 | F 52% | 1.27 | 0.26 | 0.95 | 0.83 |
| 28 | 3.64 | Sn 47% | 0.54 | 0.80 | 1.35 | 0.90 |
| 29 | 3.72 | F 74% | 1.07 | 0.42 | 0.80 | 0.76 |
| 30 | 3.78 | F 53% | 0.39 | 0.78 | 1.49 | 0.89 |
| 31 | 4.03 | F 53% | 0.81 | 0.70 | 0.46 | 0.66 |
| 32 | 4.04 | F 57% | 0.28 | 0.27 | −0.08 | 0.16 |
| 33 | 4.06 | F 76% | 0.73 | −0.05 | 0.84 | 0.51 |
| 34 | 4.20 | F 67% | 0.56 | 0.48 | 1.07 | 0.70 |
| 35 | 4.27 | F 74% | 0.96 | 0.37 | 0.77 | 0.70 |
| 36 | 4.32 | F 74% | 1.02 | 1.04 | 0.76 | 0.94 |
| 37 | 4.34 | F 59% | 0.90 | 0.36 | 0.52 | 0.59 |
| 38 | 4.50 | F 71% | 0.59 | 0.62 | 0.15 | 0.45 |
| 39 | 4.54 | F 71% | 0.31 | 0.57 | 0.84 | 0.57 |
| 40 | 4.60 | F 72% | 0.32 | 0.40 | 0.95 | 0.56 |
| 41 | 4.76 | F 80% | 0.43 | 0.38 | 0.92 | 0.58 |
| 42 | 4.77 | F 86% | 0.43 | 0.38 | 0.92 | 0.58 |
| 43 | 4.98 | F 65% | 0.89 | 0.41 | 0.36 | 0.55 |
| 44 | 5.02 | F 76% | 0.35 | 0.26 | 0.68 | 0.43 |
| 45 | 5.11 | F 75% | 0.39 | 0.58 | 0.37 | 0.45 |
| 46 | 5.14 | F 65% | 0.23 | 0.76 | 1.22 | 0.74 |
| 47 | 5.22 | F 89% | 0.03 | 0.85 | 1.69 | 0.86 |
| 48 | 5.42 | F 69% | 0.24 | 0.10 | 0.61 | 0.31 |
| 49 | 5.47 | F 63% | 0.87 | 0.62 | 0.55 | 0.68 |
| 50 | 5.60 | F 72% | 0.98 | 0.69 | 0.59 | 0.75 |
| 51 | 5.72 | F 63% | 0.68 | 0.34 | 0.62 | 0.55 |
| 52 | 5.77 | F 70% | 0.31 | 0.88 | 0.86 | 0.69 |
| 53 | 5.78 | F 72% | 0.31 | 0.88 | 0.86 | 0.69 |
| 54 | 5.89 | F 67% | 0.72 | 0.46 | 0.04 | 0.41 |
| 55 | 6.02 | F 58% | 0.51 | 0.15 | 0.23 | 0.30 |
| 56 | 6.12 | F 78% | 0.47 | 0.61 | 0.77 | 0.61 |
| 57 | 6.16 | F 42% | 0.63 | 0.06 | 0.59 | 0.43 |
| 58 | 6.23 | F 67% | 0.87 | 0.72 | 0.99 | 0.86 |
| 59 | 6.33 | F 73% | 0.66 | 0.49 | 0.69 | 0.61 |
| 60 | 6.36 | F 50% | 0.79 | 0.64 | 0.58 | 0.67 |
| 61 | 6.37 | F 68% | 0.96 | 0.85 | 0.95 | 0.92 |
| 62 | 6.60 | F 56% | 0.30 | 0.44 | 0.64 | 0.46 |
| 63 | 6.69 | F 58% | 0.88 | 0.52 | 0.63 | 0.68 |
| 64 | 6.72 | F 68% | 0.75 | 0.29 | 0.27 | 0.44 |
| 65 | 6.75 | F 61% | 0.59 | 0.78 | 1.06 | 0.81 |
| 66 | 6.92 | F 68% | 0.91 | 0.97 | 0.74 | 0.87 |
| 67 | 7.08 | F 77% | 0.80 | 0.18 | 0.65 | 0.55 |
| 68 | 7.09 | F 69% | 0.68 | 0.87 | 0.80 | 0.78 |
| 69 | 7.21 | F 67% | 0.70 | 0.25 | 0.34 | 0.43 |
| 70 | 7.24 | F 59% | 0.81 | 0.45 | 1.22 | 0.83 |
| 71 | 7.36 | F 67% | 0.51 | 0.60 | 0.79 | 0.63 |
| 72 | 7.45 | F 76% | 0.46 | 0.63 | 0.67 | 0.59 |
| 73 | 7.46 | F 79% | 0.68 | 0.75 | 0.29 | 0.57 |
| 74 | 7.78 | F 64% | 0.60 | 0.30 | 0.60 | 0.50 |
| 75 | 7.88 | F 57% | 0.76 | 0.65 | 0.74 | 0.71 |
| 76 | 7.92 | F 66% | 0.54 | 0.51 | 0.68 | 0.58 |
| 77 | 8.09 | F 72% | 0.39 | 0.30 | 0.24 | 0.31 |
| 78 | 8.23 | F 81% | 0.68 | 0.52 | 0.71 | 0.64 |
| 79 | 8.39 | F 67% | 0.75 | 0.66 | 0.51 | 0.64 |
| 80 | 8.40 | F 68% | 1.13 | 0.22 | 0.19 | 0.51 |
| 81 | 8.48 | F 62% | 0.76 | 0.48 | 0.37 | 0.54 |
| 82 | 8.52 | F 66% | 0.71 | 0.71 | 0.52 | 0.65 |
| 83 | 8.69 | F 53% | 0.70 | 0.28 | 0.19 | 0.39 |
| 84 | 8.90 | F 85% | 1.07 | 1.29 | 0.71 | 1.02 |
| 85 | 8.93 | F 74% | 0.94 | 1.31 | 0.68 | 0.97 |
| 86 | 8.99 | F 55% | 0.33 | 0.58 | 1.08 | 0.66 |
| 87 | 9.12 | F 42% | 0.73 | 0.82 | 0.62 | 0.72 |
| 88 | 9.16 | F 55% | 0.95 | 0.93 | 0.98 | 0.95 |
| 89 | 9.23 | F 64% | 1.06 | 1.04 | 0.74 | 0.94 |
| 90 | 9.27 | F 64% | 0.43 | 0.76 | 0.73 | 0.64 |
| 91 | 9.33 | F 54% | 0.87 | 1.04 | 0.56 | 0.82 |
| 92 | 9.40 | F 51% | 0.57 | 0.13 | −0.15 | 0.19 |
| 93 | 9.61 | F 74% | 0.60 | 0.36 | 0.21 | 0.39 |
| 94 | 9.69 | F 56% | 0.85 | 1.01 | 0.58 | 0.81 |
| 95 | 9.86 | F 58% | 0.76 | 0.60 | 0.34 | 0.57 |
| 96 | 10.18 | F 72% | 0.61 | 0.84 | 0.71 | 0.72 |
| 97 | 10.34 | F 81% | 0.73 | 0.74 | 0.66 | 0.71 |
| 98 | 10.34 | F 66% | 0.73 | 0.74 | 0.66 | 0.71 |
| 99 | 10.48 | F 73% | 0.57 | 0.81 | 0.49 | 0.62 |
| 100 | 10.59 | F 79% | 1.08 | 1.32 | 0.88 | 1.09 |
| 101 | 10.77 | F 70% | 1.14 | 1.29 | 1.69 | 1.37 |
| 102 | 10.82 | F 63% | 0.60 | 0.79 | 0.90 | 0.76 |
| 103 | 10.82 | F 73% | 0.60 | 0.79 | 0.90 | 0.76 |
| 104 | 11.03 | F 70% | 0.67 | 0.81 | 0.46 | 0.65 |
| 105 | 11.13 | F 73% | 0.84 | 0.98 | 0.84 | 0.89 |
| 106 | 11.25 | F 54% | 0.97 | 1.56 | 0.88 | 1.13 |
| 107 | 11.46 | F 67% | 0.94 | 1.05 | 0.59 | 0.86 |
| 108 | 11.80 | F 68% | 0.82 | 0.98 | 0.56 | 0.79 |
| 109 | 11.84 | F 51% | 0.70 | 1.03 | 0.89 | 0.87 |
| 110 | 11.95 | F 50% | 1.17 | 0.78 | 0.01 | 0.66 |
| 111 | 11.98 | F 63% | 1.05 | 0.93 | 0.31 | 0.76 |
| 112 | 12.09 | F 67% | 1.18 | 1.46 | 0.96 | 1.20 |
| 113 | 12.19 | F 69% | 0.84 | 0.83 | 0.73 | 0.80 |
| 114 | 12.26 | F 58% | 0.59 | 0.58 | 0.65 | 0.61 |
| 115 | 12.36 | F 61% | 1.96 | 1.74 | 0.42 | 1.37 |
| 116 | 12.41 | F 57% | 1.25 | 1.70 | 1.10 | 1.35 |
| 117 | 12.75 | F 54% | 0.43 | 0.89 | 0.91 | 0.74 |
| 118 | 12.76 | F 65% | 1.40 | 1.16 | 0.63 | 1.07 |
| 119 | 12.98 | F 52% | 0.71 | 1.06 | 1.04 | 0.94 |
| 120 | 13.03 | F 56% | 0.75 | 0.81 | 1.08 | 0.88 |
| 121 | 13.11 | O 53% | 0.69 | 0.74 | 0.76 | 0.73 |
| 122 | 13.16 | F 42% | 0.92 | 0.95 | 0.60 | 0.82 |
| 123 | 13.29 | O 40% | 0.90 | 0.64 | 0.37 | 0.64 |
| 124 | 13.32 | Mg 44% | 0.77 | 1.26 | 0.74 | 0.92 |
| 125 | 13.60 | F 50% | 1.10 | 1.42 | 0.88 | 1.13 |
| 126 | 13.80 | F 49% | 1.30 | 0.94 | 0.46 | 0.90 |
| 127 | 13.86 | F 53% | 0.81 | 1.04 | 0.49 | 0.78 |
| 128 | 14.01 | F 64% | 0.86 | 1.45 | 1.12 | 1.15 |
| 129 | 14.07 | Mg 65% | 1.08 | 0.64 | 0.69 | 0.80 |
| 130 | 14.14 | F 58% | 0.99 | 1.37 | 0.79 | 1.05 |
| 131 | 14.16 | F 70% | 1.04 | 1.08 | 0.75 | 0.96 |
| 132 | 14.18 | F 73% | 0.92 | 1.24 | 1.19 | 1.12 |
| 133 | 14.45 | F 61% | 0.93 | 1.22 | 0.92 | 1.02 |
| 134 | 14.58 | F 58% | 0.52 | 0.99 | 0.96 | 0.82 |
| 135 | 14.62 | F 48% | 0.49 | 0.56 | 1.15 | 0.73 |
| 136 | 14.80 | F 62% | 1.37 | 0.62 | 0.82 | 0.93 |
| 137 | 14.96 | F 42% | 0.73 | 0.70 | 0.70 | 0.71 |
| 138 | 15.12 | F 53% | 0.68 | 0.96 | 0.23 | 0.62 |
| 139 | 15.20 | F 70% | 1.04 | 0.97 | 0.69 | 0.90 |
| 140 | 15.45 | F 47% | 1.00 | 0.96 | 0.70 | 0.89 |
| 141 | 15.59 | F 39% | 1.01 | 0.70 | 0.83 | 0.85 |
| 142 | 15.72 | F 56% | 0.56 | 0.76 | 0.57 | 0.63 |
| 143 | 15.96 | Mg 48% | 0.94 | 0.93 | 0.50 | 0.79 |
| 144 | 16.52 | O 49% | 0.80 | 0.35 | 0.35 | 0.50 |
| 145 | 16.69 | O 63% | 0.55 | 0.20 | 0.64 | 0.46 |
| 146 | 16.88 | F 37% | 0.55 | 0.58 | 0.60 | 0.57 |
| 147 | 17.14 | F 62% | 0.67 | 1.15 | 0.67 | 0.83 |
| 148 | 17.51 | O 72% | 0.64 | 0.24 | 0.45 | 0.44 |
| 149 | 17.78 | O 38% | 0.77 | 0.71 | 0.36 | 0.62 |
| 150 | 18.26 | O 40% | 0.73 | 0.68 | 0.42 | 0.61 |

Over the whole mesh, with the branches numbered by frequency at each wave vector:

| Branch | Range (THz) | Mean γ | Its standard deviation | Heat capacity at 300 K (k) | Mostly |
| --- | --- | --- | --- | --- | --- |
| 1 | 0.18 to 1.60 | 1.09 | 0.37 | 0.997 | Sn 72% |
| 2 | 0.37 to 1.71 | 1.08 | 0.21 | 0.996 | Sn 72% |
| 3 | 0.62 to 1.83 | 1.02 | 0.35 | 0.995 | Sn 76% |
| 4 | 1.23 to 1.88 | 1.08 | 0.22 | 0.994 | Sn 77% |
| 5 | 1.45 to 1.96 | 0.77 | 0.24 | 0.993 | Sn 75% |
| 6 | 1.56 to 1.98 | 0.92 | 0.23 | 0.993 | Sn 76% |
| 7 | 1.70 to 2.17 | 0.96 | 0.28 | 0.992 | Sn 72% |
| 8 | 1.85 to 2.22 | 0.87 | 0.28 | 0.991 | Sn 75% |
| 9 | 1.95 to 2.29 | 0.98 | 0.23 | 0.990 | Sn 69% |
| 10 | 2.00 to 2.34 | 1.03 | 0.22 | 0.990 | Sn 71% |
| 11 | 2.08 to 2.43 | 0.94 | 0.24 | 0.989 | Sn 73% |
| 12 | 2.16 to 2.56 | 0.91 | 0.22 | 0.988 | Sn 68% |
| 13 | 2.31 to 2.62 | 0.83 | 0.22 | 0.987 | Sn 60% |
| 14 | 2.39 to 2.68 | 0.80 | 0.17 | 0.986 | Sn 59% |
| 15 | 2.47 to 2.76 | 0.95 | 0.24 | 0.985 | Sn 60% |
| 16 | 2.55 to 2.86 | 0.98 | 0.23 | 0.984 | Sn 58% |
| 17 | 2.60 to 3.03 | 0.83 | 0.17 | 0.983 | Sn 52% |
| 18 | 2.64 to 3.11 | 0.77 | 0.19 | 0.982 | Sn 48% |
| 19 | 2.75 to 3.20 | 0.79 | 0.17 | 0.981 | Sn 46% |
| 20 | 2.81 to 3.24 | 0.79 | 0.13 | 0.980 | Sn 44% |
| 21 | 2.97 to 3.31 | 0.71 | 0.14 | 0.979 | F 46% |
| 22 | 3.04 to 3.40 | 0.77 | 0.19 | 0.978 | F 45% |
| 23 | 3.18 to 3.48 | 0.74 | 0.16 | 0.977 | F 47% |
| 24 | 3.26 to 3.55 | 0.77 | 0.13 | 0.976 | F 46% |
| 25 | 3.40 to 3.64 | 0.75 | 0.14 | 0.974 | F 49% |
| 26 | 3.50 to 3.72 | 0.83 | 0.19 | 0.973 | F 49% |
| 27 | 3.53 to 3.87 | 0.78 | 0.16 | 0.971 | F 55% |
| 28 | 3.59 to 3.88 | 0.76 | 0.15 | 0.970 | F 64% |
| 29 | 3.72 to 3.99 | 0.62 | 0.13 | 0.968 | F 66% |
| 30 | 3.80 to 4.06 | 0.64 | 0.13 | 0.967 | F 63% |
| 31 | 3.92 to 4.16 | 0.55 | 0.09 | 0.966 | F 65% |
| 32 | 3.98 to 4.21 | 0.56 | 0.10 | 0.965 | F 65% |
| 33 | 4.07 to 4.38 | 0.56 | 0.09 | 0.963 | F 68% |
| 34 | 4.14 to 4.47 | 0.59 | 0.09 | 0.961 | F 69% |
| 35 | 4.27 to 4.57 | 0.63 | 0.11 | 0.960 | F 72% |
| 36 | 4.30 to 4.65 | 0.60 | 0.12 | 0.959 | F 70% |
| 37 | 4.35 to 4.72 | 0.63 | 0.10 | 0.957 | F 71% |
| 38 | 4.42 to 4.76 | 0.63 | 0.12 | 0.956 | F 74% |
| 39 | 4.51 to 4.87 | 0.70 | 0.13 | 0.954 | F 74% |
| 40 | 4.60 to 4.92 | 0.70 | 0.12 | 0.953 | F 74% |
| 41 | 4.69 to 5.01 | 0.69 | 0.12 | 0.951 | F 74% |
| 42 | 4.74 to 5.06 | 0.66 | 0.13 | 0.950 | F 74% |
| 43 | 4.90 to 5.16 | 0.64 | 0.09 | 0.948 | F 73% |
| 44 | 4.95 to 5.19 | 0.63 | 0.12 | 0.947 | F 75% |
| 45 | 5.06 to 5.27 | 0.64 | 0.12 | 0.945 | F 74% |
| 46 | 5.14 to 5.35 | 0.66 | 0.15 | 0.944 | F 73% |
| 47 | 5.19 to 5.47 | 0.63 | 0.13 | 0.942 | F 74% |
| 48 | 5.35 to 5.51 | 0.58 | 0.09 | 0.939 | F 71% |
| 49 | 5.46 to 5.65 | 0.54 | 0.10 | 0.937 | F 72% |
| 50 | 5.54 to 5.67 | 0.59 | 0.10 | 0.936 | F 72% |
| 51 | 5.61 to 5.74 | 0.61 | 0.07 | 0.934 | F 71% |
| 52 | 5.65 to 5.79 | 0.60 | 0.09 | 0.933 | F 70% |
| 53 | 5.75 to 5.88 | 0.62 | 0.09 | 0.931 | F 68% |
| 54 | 5.82 to 5.95 | 0.62 | 0.09 | 0.929 | F 70% |
| 55 | 5.88 to 6.06 | 0.60 | 0.09 | 0.927 | F 72% |
| 56 | 5.92 to 6.17 | 0.62 | 0.09 | 0.926 | F 68% |
| 57 | 6.00 to 6.24 | 0.63 | 0.07 | 0.924 | F 66% |
| 58 | 6.06 to 6.30 | 0.60 | 0.08 | 0.922 | F 65% |
| 59 | 6.16 to 6.38 | 0.62 | 0.07 | 0.920 | F 67% |
| 60 | 6.23 to 6.43 | 0.66 | 0.08 | 0.919 | F 67% |
| 61 | 6.33 to 6.55 | 0.63 | 0.07 | 0.916 | F 66% |
| 62 | 6.38 to 6.60 | 0.65 | 0.07 | 0.914 | F 64% |
| 63 | 6.49 to 6.71 | 0.68 | 0.07 | 0.912 | F 66% |
| 64 | 6.52 to 6.77 | 0.69 | 0.09 | 0.911 | F 64% |
| 65 | 6.62 to 6.86 | 0.74 | 0.09 | 0.908 | F 64% |
| 66 | 6.70 to 6.92 | 0.76 | 0.11 | 0.907 | F 65% |
| 67 | 6.83 to 7.06 | 0.74 | 0.10 | 0.903 | F 67% |
| 68 | 6.94 to 7.17 | 0.69 | 0.09 | 0.900 | F 69% |
| 69 | 7.04 to 7.23 | 0.70 | 0.11 | 0.898 | F 69% |
| 70 | 7.09 to 7.34 | 0.74 | 0.11 | 0.896 | F 69% |
| 71 | 7.21 to 7.48 | 0.69 | 0.09 | 0.893 | F 68% |
| 72 | 7.28 to 7.53 | 0.70 | 0.11 | 0.890 | F 66% |
| 73 | 7.34 to 7.68 | 0.72 | 0.14 | 0.887 | F 66% |
| 74 | 7.51 to 7.82 | 0.66 | 0.16 | 0.884 | F 64% |
| 75 | 7.61 to 7.99 | 0.70 | 0.12 | 0.880 | F 65% |
| 76 | 7.76 to 8.06 | 0.66 | 0.08 | 0.877 | F 66% |
| 77 | 7.85 to 8.15 | 0.60 | 0.12 | 0.874 | F 67% |
| 78 | 7.98 to 8.26 | 0.64 | 0.11 | 0.871 | F 65% |
| 79 | 8.15 to 8.39 | 0.55 | 0.11 | 0.866 | F 66% |
| 80 | 8.22 to 8.43 | 0.53 | 0.10 | 0.864 | F 63% |
| 81 | 8.39 to 8.55 | 0.61 | 0.12 | 0.859 | F 62% |
| 82 | 8.51 to 8.67 | 0.61 | 0.09 | 0.856 | F 61% |
| 83 | 8.64 to 8.79 | 0.65 | 0.13 | 0.853 | F 62% |
| 84 | 8.70 to 8.90 | 0.67 | 0.11 | 0.850 | F 64% |
| 85 | 8.86 to 8.99 | 0.73 | 0.09 | 0.846 | F 63% |
| 86 | 8.94 to 9.14 | 0.74 | 0.14 | 0.843 | F 65% |
| 87 | 9.07 to 9.21 | 0.77 | 0.09 | 0.840 | F 61% |
| 88 | 9.12 to 9.40 | 0.81 | 0.09 | 0.836 | F 62% |
| 89 | 9.24 to 9.49 | 0.78 | 0.08 | 0.832 | F 63% |
| 90 | 9.30 to 9.55 | 0.86 | 0.10 | 0.830 | F 59% |
| 91 | 9.35 to 9.73 | 0.67 | 0.12 | 0.825 | F 59% |
| 92 | 9.42 to 9.79 | 0.68 | 0.12 | 0.823 | F 60% |
| 93 | 9.62 to 9.99 | 0.65 | 0.08 | 0.818 | F 63% |
| 94 | 9.69 to 10.02 | 0.67 | 0.08 | 0.815 | F 64% |
| 95 | 9.87 to 10.09 | 0.72 | 0.08 | 0.811 | F 63% |
| 96 | 9.99 to 10.19 | 0.73 | 0.09 | 0.807 | F 67% |
| 97 | 10.16 to 10.34 | 0.76 | 0.08 | 0.803 | F 69% |
| 98 | 10.26 to 10.40 | 0.75 | 0.08 | 0.801 | F 71% |
| 99 | 10.35 to 10.54 | 0.75 | 0.07 | 0.797 | F 70% |
| 100 | 10.46 to 10.64 | 0.82 | 0.10 | 0.793 | F 70% |
| 101 | 10.64 to 10.88 | 0.78 | 0.09 | 0.786 | F 69% |
| 102 | 10.72 to 10.95 | 0.82 | 0.11 | 0.783 | F 71% |
| 103 | 10.89 to 11.08 | 0.91 | 0.16 | 0.779 | F 74% |
| 104 | 10.95 to 11.13 | 0.90 | 0.14 | 0.776 | F 73% |
| 105 | 11.08 to 11.31 | 0.91 | 0.15 | 0.770 | F 71% |
| 106 | 11.12 to 11.57 | 0.91 | 0.10 | 0.765 | F 62% |
| 107 | 11.37 to 11.69 | 0.89 | 0.10 | 0.759 | F 67% |
| 108 | 11.59 to 11.83 | 0.88 | 0.08 | 0.753 | F 62% |
| 109 | 11.72 to 11.94 | 0.78 | 0.11 | 0.747 | F 62% |
| 110 | 11.86 to 11.98 | 0.80 | 0.09 | 0.745 | F 63% |
| 111 | 11.94 to 12.11 | 0.82 | 0.13 | 0.741 | F 60% |
| 112 | 12.07 to 12.19 | 1.04 | 0.19 | 0.737 | F 63% |
| 113 | 12.17 to 12.32 | 1.00 | 0.15 | 0.734 | F 62% |
| 114 | 12.20 to 12.43 | 0.98 | 0.14 | 0.731 | F 61% |
| 115 | 12.35 to 12.58 | 0.95 | 0.13 | 0.726 | F 61% |
| 116 | 12.43 to 12.69 | 0.91 | 0.08 | 0.722 | F 62% |
| 117 | 12.64 to 12.86 | 1.00 | 0.11 | 0.716 | F 58% |
| 118 | 12.71 to 13.00 | 0.94 | 0.13 | 0.712 | F 59% |
| 119 | 12.89 to 13.11 | 0.92 | 0.10 | 0.707 | F 56% |
| 120 | 12.92 to 13.17 | 0.96 | 0.10 | 0.705 | F 55% |
| 121 | 13.14 to 13.37 | 0.95 | 0.10 | 0.697 | F 45% |
| 122 | 13.21 to 13.45 | 0.89 | 0.10 | 0.694 | F 43% |
| 123 | 13.33 to 13.57 | 0.98 | 0.11 | 0.688 | F 49% |
| 124 | 13.44 to 13.69 | 0.95 | 0.10 | 0.685 | F 52% |
| 125 | 13.58 to 13.81 | 0.96 | 0.09 | 0.679 | F 50% |
| 126 | 13.66 to 13.90 | 0.91 | 0.08 | 0.676 | F 49% |
| 127 | 13.80 to 14.02 | 0.93 | 0.08 | 0.671 | F 52% |
| 128 | 13.93 to 14.08 | 0.94 | 0.06 | 0.669 | F 55% |
| 129 | 14.02 to 14.24 | 0.94 | 0.07 | 0.665 | F 53% |
| 130 | 14.04 to 14.35 | 0.88 | 0.10 | 0.661 | F 56% |
| 131 | 14.17 to 14.58 | 0.86 | 0.12 | 0.655 | F 59% |
| 132 | 14.26 to 14.65 | 0.94 | 0.09 | 0.652 | F 59% |
| 133 | 14.46 to 14.76 | 0.90 | 0.08 | 0.647 | F 57% |
| 134 | 14.54 to 14.83 | 0.87 | 0.07 | 0.644 | F 56% |
| 135 | 14.68 to 14.96 | 0.82 | 0.09 | 0.638 | F 52% |
| 136 | 14.85 to 15.10 | 0.76 | 0.07 | 0.633 | F 52% |
| 137 | 15.02 to 15.22 | 0.79 | 0.07 | 0.627 | F 51% |
| 138 | 15.08 to 15.35 | 0.78 | 0.07 | 0.624 | F 52% |
| 139 | 15.23 to 15.51 | 0.77 | 0.07 | 0.617 | F 51% |
| 140 | 15.40 to 15.69 | 0.75 | 0.06 | 0.612 | F 47% |
| 141 | 15.58 to 15.98 | 0.67 | 0.09 | 0.602 | O 39% |
| 142 | 15.75 to 16.05 | 0.66 | 0.09 | 0.598 | O 38% |
| 143 | 15.96 to 16.35 | 0.55 | 0.07 | 0.589 | O 50% |
| 144 | 16.11 to 16.58 | 0.53 | 0.05 | 0.584 | O 48% |
| 145 | 16.39 to 17.03 | 0.60 | 0.08 | 0.570 | F 40% |
| 146 | 16.75 to 17.17 | 0.62 | 0.07 | 0.561 | F 43% |
| 147 | 17.10 to 17.59 | 0.64 | 0.10 | 0.548 | F 39% |
| 148 | 17.28 to 17.96 | 0.61 | 0.09 | 0.539 | F 35% |
| 149 | 17.52 to 18.33 | 0.54 | 0.09 | 0.528 | O 42% |
| 150 | 17.74 to 18.81 | 0.56 | 0.09 | 0.518 | O 39% |

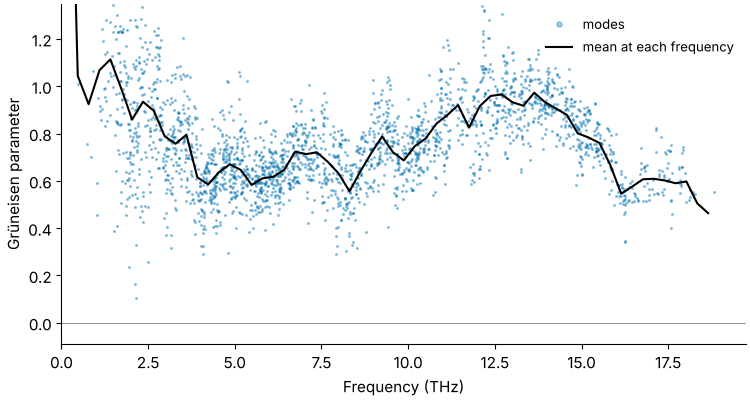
The volume Grüneisen parameters of 2,500 modes of S29 picked at random from the mesh, of which 12 lie outside the plot. A positive one softens as the crystal swells. Modes with a negative one hold 0.0% of the heat capacity at 300 K.

#### Expansion to first order

Warming at a fixed cell builds up a thermal pressure, positive in compression, whose slope with temperature is Σ c·γᵢ/V over the modes, where c is a mode's heat capacity. Letting the cell yield turns that into α = S·Σ c·γ/V. At 300 K, Cv = 2.5173 k per atom and V = 13.717 Å³ per atom, so Cv/V = 2.5338 MPa/K.

| Direction | γ, weighted by heat capacity | Thermal pressure's slope (MPa/K) | α (10⁻⁶/K) |
| --- | --- | --- | --- |
| xx | 0.796 | 2.018 | 14.49 |
| yy | 0.726 | 1.840 | 11.88 |
| zz | 0.749 | 1.899 | 14.52 |
| yz | 0.000 | 0.000 | 0.00 |
| xz | 0.007 | 0.017 | 1.91 |
| xy | 0.000 | 0.000 | 0.00 |

The first three add up to a volume coefficient of 40.9×10⁻⁶/K, and the shears are engineering strains. The tensor's principal values are 11.9, 13.6, 15.5×10⁻⁶/K. Zero-point motion alone swells the static cell by 0.99% in volume. The heat capacity at constant pressure adds T·V·α·C·α, which is 0.0235 k per atom at 300 K.

| T (K) | γ = αBV/Cv | α along a (10⁻⁶/K) | along b | along c | α volume | Volume over the static one (%) | Cp (J/(K mol of atoms)) |
| --- | --- | --- | --- | --- | --- | --- | --- |
| 30 | 0.908 | 1.06 | 0.91 | 1.90 | 3.88 | 0.996 | 1.654 |
| 40 | 0.859 | 1.95 | 1.37 | 2.92 | 6.31 | 1.001 | 2.844 |
| 50 | 0.823 | 2.88 | 1.82 | 3.87 | 8.70 | 1.009 | 4.096 |
| 75 | 0.775 | 5.10 | 3.01 | 5.98 | 14.37 | 1.038 | 7.185 |
| 100 | 0.759 | 7.05 | 4.40 | 7.79 | 19.57 | 1.080 | 10.002 |
| 125 | 0.754 | 8.72 | 5.84 | 9.31 | 24.21 | 1.135 | 12.461 |
| 150 | 0.754 | 10.13 | 7.19 | 10.54 | 28.20 | 1.201 | 14.538 |
| 200 | 0.755 | 12.22 | 9.36 | 12.32 | 34.23 | 1.358 | 17.655 |
| 250 | 0.756 | 13.58 | 10.87 | 13.45 | 38.23 | 1.540 | 19.728 |
| 300 | 0.757 | 14.49 | 11.88 | 14.18 | 40.90 | 1.738 | 21.125 |
| 350 | 0.757 | 15.11 | 12.59 | 14.68 | 42.72 | 1.947 | 22.096 |
| 400 | 0.758 | 15.55 | 13.09 | 15.02 | 44.01 | 2.164 | 22.795 |
| 450 | 0.758 | 15.86 | 13.45 | 15.27 | 44.94 | 2.387 | 23.316 |
| 500 | 0.758 | 16.10 | 13.72 | 15.45 | 45.63 | 2.613 | 23.716 |
| 600 | 0.758 | 16.41 | 14.09 | 15.70 | 46.57 | 3.075 | 24.290 |
| 700 | 0.758 | 16.61 | 14.32 | 15.85 | 47.15 | 3.544 | 24.685 |
| 800 | 0.758 | 16.74 | 14.47 | 15.96 | 47.54 | 4.017 | 24.979 |
| 900 | 0.759 | 16.84 | 14.58 | 16.03 | 47.81 | 4.494 | 25.212 |
| 1000 | 0.759 | 16.90 | 14.65 | 16.08 | 48.01 | 4.973 | 25.407 |

Under 30 K the mesh is too coarse for the few modes that count.

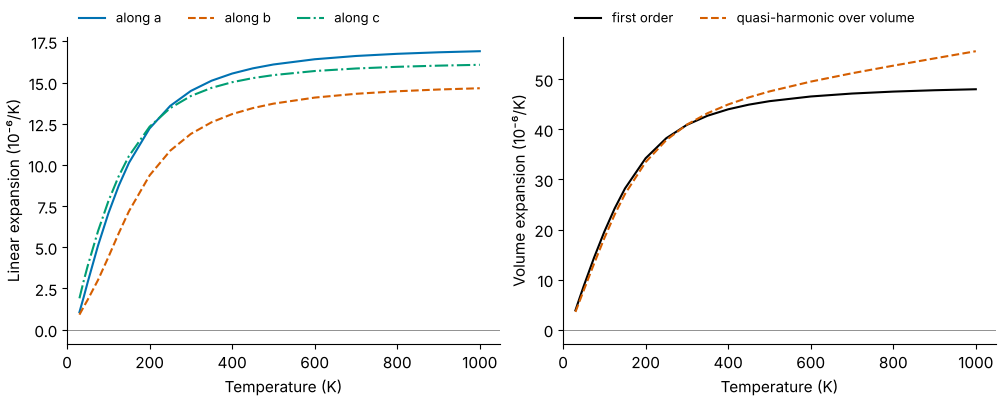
The coefficients of thermal expansion of S29, along the conventional cell's axes to first order (left) and of its volume (right). The quasi-harmonic curve ends where its least free energy leaves the volumes in the fit, or at 1,000 K.

#### The quasi-harmonic approximation over volume

At each of these volumes the cell's shape and the atoms were relaxed in the static potential, and the phonons were calculated again. Energies are in meV per atom, the static one being measured from the static minimum.

| Change (%) | Volume (Å³/atom) | Static energy | Static pressure (GPa) | Lowest mode (THz) | Mean (THz) | Phonons' free energy at 0 K | 300 K | 600 K | 900 K | In the fit |
| --- | --- | --- | --- | --- | --- | --- | --- | --- | --- | --- |
| −3.5 | 13.237 | 2.65 | 1.831 | 0.21 | 8.677 | 53.83 | 19.05 | −80.94 | −219.05 | yes |
| −2.0 | 13.442 | 0.84 | 0.999 | 0.19 | 8.575 | 53.20 | 17.98 | −82.81 | −221.77 | yes |
| −1.0 | 13.580 | 0.21 | 0.483 | 0.19 | 8.509 | 52.79 | 17.27 | −84.06 | −223.61 | yes |
| 0.0 | 13.717 | 0.00 | 0.000 | 0.19 | 8.445 | 52.39 | 16.58 | −85.27 | −225.37 | yes |
| 1.0 | 13.854 | 0.20 | −0.454 | 0.19 | 8.381 | 51.99 | 15.89 | −86.51 | −227.18 | yes |
| 2.0 | 13.991 | 0.77 | −0.879 | 0.17 | 8.323 | 51.63 | 15.28 | −87.57 | −228.73 | yes |
| 3.5 | 14.197 | 2.29 | −1.475 | 0.16 | 8.236 | 51.09 | 14.34 | −89.23 | −231.15 | yes |
| 5.0 | 14.403 | 4.55 | −2.038 | 0.16 | 8.152 | 50.57 | 13.50 | −90.71 | −233.31 | yes |
| 7.0 | 14.677 | 8.63 | −2.713 | 0.17 | 8.035 | 49.84 | 12.16 | −93.10 | −236.82 | yes |
| 9.5 | 15.020 | 15.27 | −3.470 | 0.19 | 7.889 | 48.94 | 10.45 | −96.20 | −241.37 | yes |

The static energy is fitted by a third-order Birch–Murnaghan curve, which gives the calculated pressures within 0.02 GPa, and the phonons' free energy by a parabola, which misses it at 300 K by at most 0.128 meV per atom. Their sum F is least at the equilibrium volume. There B = V·∂²F/∂V², α = (∂s/∂V)/B with s the entropy, and Cp = Cv + T·V·B·α².

| T (K) | Volume (Å³/atom) | B (GPa) | α volume (10⁻⁶/K) | The same to first order | Cp (J/(K mol of atoms)) |
| --- | --- | --- | --- | --- | --- |
| 0 | 13.8532 | 45.4 | 0.0 | 0.0 | 0.000 |
| 50 | 13.8555 | 45.4 | 7.8 | 8.7 | 4.130 |
| 75 | 13.8590 | 45.3 | 13.2 | 14.4 | 7.238 |
| 100 | 13.8644 | 45.2 | 18.3 | 19.6 | 10.073 |
| 125 | 13.8720 | 45.1 | 23.0 | 24.2 | 12.544 |
| 150 | 13.8804 | 44.9 | 27.1 | 28.2 | 14.627 |
| 200 | 13.9018 | 44.6 | 33.5 | 34.2 | 17.744 |
| 250 | 13.9264 | 44.2 | 37.9 | 38.2 | 19.810 |
| 300 | 13.9540 | 43.8 | 41.0 | 40.9 | 21.198 |
| 350 | 13.9834 | 43.4 | 43.2 | 42.7 | 22.162 |
| 400 | 14.0142 | 43.0 | 45.0 | 44.0 | 22.856 |
| 450 | 14.0463 | 42.5 | 46.4 | 44.9 | 23.374 |
| 500 | 14.0797 | 42.1 | 47.6 | 45.6 | 23.774 |
| 600 | 14.1479 | 41.2 | 49.5 | 46.6 | 24.351 |
| 700 | 14.2197 | 40.3 | 51.2 | 47.2 | 24.758 |
| 800 | 14.2937 | 39.4 | 52.7 | 47.5 | 25.070 |
| 900 | 14.3704 | 38.5 | 54.2 | 47.8 | 25.329 |
| 1000 | 14.4493 | 37.6 | 55.6 | 48.0 | 25.556 |

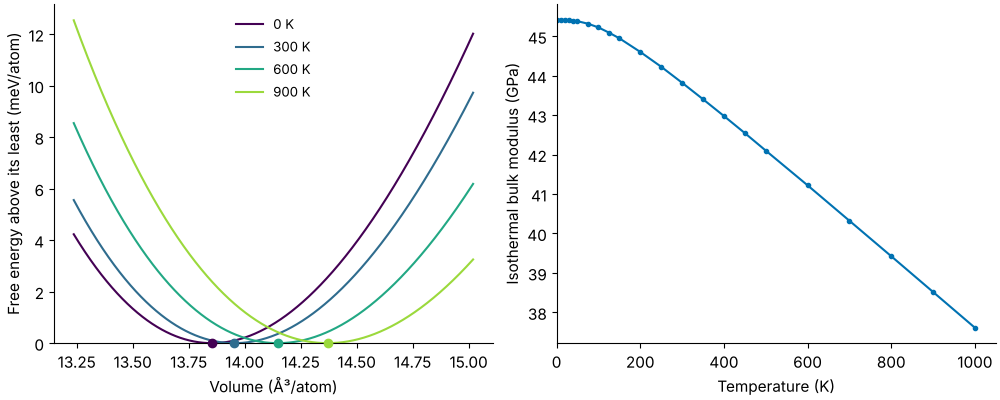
The fitted quasi-harmonic free energy of S29 against volume, each curve measured from its own lowest value, with a dot on each minimum that lies inside the range (left). The bulk modulus is the curvature at the minimum (right).

#### Error bars

The first-order calculation was repeated with a supercell of 1400 atoms, a mesh of 8×4×4 and strains of ±1.0%. Its lowest mode is 0.33 THz. At 300 K the two runs give the following.

| Run | α along a (10⁻⁶/K) | along b | along c | α volume | γ = αBV/Cv | Static B (GPa) | Cp (J/(K mol of atoms)) | Entropy (J/(K mol of atoms)) |
| --- | --- | --- | --- | --- | --- | --- | --- | --- |
| Main | 14.49 | 11.88 | 14.18 | 40.90 | 0.76 | 46.89 | 21.13 | 24.18 |
| Repeated | 12.94 | 12.61 | 14.02 | 39.54 | 0.73 | 46.94 | 21.11 | 24.19 |

The fit over volume was repeated without an outer volume.

| Fit | B (GPa) | α volume (10⁻⁶/K) |
| --- | --- | --- |
| All volumes | 43.82 | 40.95 |
| Without the smallest | 43.27 | 40.68 |
| Without the largest | 44.82 | 39.52 |

| Value | Source | Arithmetic | Change |
| --- | --- | --- | --- |
| Volume expansion, first order (10⁻⁶/K) | supercell, mesh and strain | 39.54 − 40.90 | −1.36 |
| Volume expansion, first order (10⁻⁶/K) | the two theories | 40.95 − 40.90 | 0.05 |
| Volume expansion, quasi-harmonic over volume (10⁻⁶/K) | the two theories | 40.90 − 40.95 | −0.05 |
| Volume expansion, quasi-harmonic over volume (10⁻⁶/K) | the fit's range | 39.52 − 40.95 | −1.43 |
| Grüneisen parameter, αBV/Cv | supercell, mesh and strain | 0.73 − 0.76 | −0.03 |
| Grüneisen parameter, αBV/Cv | the two theories | 0.05 × 0.0185, which is BV/Cv in 10⁶ K | 0.00 |
| Cp (J/(K mol of atoms)) | supercell, mesh and strain | 21.11 − 21.13 | −0.02 |
| Cp (J/(K mol of atoms)) | the expansion's bar | 2 × 1.36/40.90 × 0.20, which is Cp − Cv | 0.01 |
| Vibrational entropy (J/(K mol of atoms)) | supercell, mesh and strain | 24.19 − 24.18 | 0.01 |
| Static bulk modulus (GPa) | supercell, mesh and strain | 46.94 − 46.89 | 0.05 |
| Bulk modulus, quasi-harmonic over volume (GPa) | the fit's range | 44.82 − 43.82 | 1.00 |

A value's bar is the root of the sum of the squares of its changes, and at least one in the last place that is printed.

### The polymorph's values

| At 300 K | Value | Error bar | The bar covers |
| --- | --- | --- | --- |
| Volume expansion, first order (10⁻⁶/K) | 40.9 | ±1.4 | supercell, mesh and strain; the two theories |
| Volume expansion, quasi-harmonic over volume (10⁻⁶/K) | 41.0 | ±1.4 | the two theories; the fit's range |
| Grüneisen parameter, αBV/Cv | 0.76 | ±0.03 | supercell, mesh and strain; the two theories |
| Cp (J/(K mol of atoms)) | 21.13 | ±0.02 | supercell, mesh and strain; the expansion's bar |
| Vibrational entropy (J/(K mol of atoms)) | 24.18 | ±0.01 | supercell, mesh and strain |
| Static bulk modulus (GPa) | 46.9 | ±0.1 | supercell, mesh and strain |
| Bulk modulus, quasi-harmonic over volume (GPa) | 43.8 | ±1.0 | the fit's range |
| Cp (J/(g K)) | 0.591 | ±0.001 | supercell, mesh and strain; the expansion's bar |
| Debye temperature of the hot limit, from the mean square frequency (K) | 594 | not calculated | nothing |

The linear expansion of S29 at 300 K, to first order and in 10⁻⁶/K, is:

| Run | Along a | Along b | Along c | Least principal value | Middle | Greatest |
| --- | --- | --- | --- | --- | --- | --- |
| Main | 14.5 | 11.9 | 14.2 | 11.9 | 13.6 | 15.5 |
| Repeated with other settings | 12.9 | 12.6 | 14.0 | 12.6 | 12.9 | 14.0 |

As a test, six supercells were drawn from the harmonic phonons' own distribution of displacements, with zero-point motion. This is the rms force that the harmonic constants miss in them, as a share of the whole, at the first of 100, 300 and 600 K where it passes 40%. The test's supercell is smaller than the phonons', and has harmonic constants of its own. A large share need not shift an element's mean frequency much.

| T (K) | All atoms of S29 | O | F | Mg | Sn |
| --- | --- | --- | --- | --- | --- |
| 600 | 39% | 30% | 39% | 40% | 39% |

No bar covers anharmonicity beyond the quasi-harmonic level or the functional's error. Over all directions, the two runs' linear expansions of S29 differ by up to 2.3 × 10⁻⁶/K, or 64% of the range of the main run's principal values, so the anisotropy isn't resolved. For Mg in S29 40% of the rms force isn't harmonic at 600 K, so that element's motion is rough from there. No separate long-range electric term is added to the phonons, so the splitting of longitudinal from transverse optical modes is missing at Γ and rough near it. Values above room temperature assume that the phase survives.

The route over volume fits a parabola to the phonons' free energy and entropy. On the same volumes, other polynomials give:

| T (K) | Fit | Volume expansion (10⁻⁶/K) | Bulk modulus (GPa) |
| --- | --- | --- | --- |
| 300 | Parabola, as above | 41.0 | 43.8 |
| 300 | Cubic | 37.7 | 45.0 |
| 300 | Quartic | 37.8 | 45.7 |

So these quasi-harmonic values hang on the fit's order, which no bar covers. The higher orders also follow the noise more, so they don't replace the parabola's.

Further known sources of error: the form of the fit or interpolation.

## Thermal conductivity of the lattice of polymorph S29

The phonons here are calculated in the learned interatomic potential that was used for the structure search.

Phonons carry heat in two ways. Each mode travels as a particle until it is scattered, which gives κ = Σ c·v·v·τ/V from its heat capacity c, group velocity v and lifetime τ. Where branches lie closer together than their widths, heat also passes between them like a wave. That second part, the coherence, comes from the terms of the Green–Kubo formula that join two different branches at one wave vector, each weighted by a Lorentzian of their difference in frequency with the sum of their widths. It is negligible in simple crystals, but its share grows with temperature, and it can dominate in large or soft cells. Both need the modes' widths, and so the cubic part of the energy.

### Polymorph S29

The structure (50 atoms in the primitive cell) is at rest in the potential, and its harmonic constants come from a supercell of 3500 atoms.

#### How anharmonic it is

Six supercells were drawn at each temperature from the harmonic phonons' own distribution of displacements, with zero-point motion and without modes under 0.3 THz. The measure is the rms of the force that the harmonic constants miss, over the rms of the whole force. The test's supercell is smaller than the phonons', and has harmonic constants of its own. Perturbation theory is taken here to be rough where that passes 0.4.

| T (K) | All atoms | O | F | Mg | Sn |
| --- | --- | --- | --- | --- | --- |
| 100 | 0.225 | 0.185 | 0.223 | 0.237 | 0.232 |
| 300 | 0.281 | 0.261 | 0.272 | 0.289 | 0.299 |
| 600 | 0.389 | 0.304 | 0.391 | 0.404 | 0.393 |

#### Third-order force constants

Each atom of the primitive cell was moved by ±0.03 Å along each axis, together with each atom within 5.03 Å of it, in a supercell of 200 atoms. That took 71,784 supercells. From the force F on a third atom, Φ = −[F(+,+) − F(+,−) − F(−,+) + F(−,−)]/(4h²), where h is the step. The constants were kept for the 38,054 ordered sets of three atoms, the first in the primitive cell, that all lie within that range of one another. They should not depend on the order of the three, and averaging over the orders changed them by 1.36%. They should also sum to zero over any one atom, since moving the whole crystal costs nothing. The cut-off breaks that rule slightly, and restoring it changed them by 1.40%.

#### Widths

A mode decays into two others, or merges with one, at a rate given by the golden rule, and its width is that rate over 2π. The sum runs over a mesh of 84 wave vectors, of which 33 are distinct, with tetrahedra for the conservation of energy. Natural isotopes add a width that doesn't depend on temperature. Widths here are full widths in THz, and a lifetime is τ = 1/(2π × width). These are the optical modes at Γ. The rule fails for a mode that is wider than its frequency, and overstates the isotopes' width in a flat branch. No separate long-range electric term is added to the phonons, so the splitting of longitudinal from transverse optical modes is missing at Γ and rough near it.

| Mode | THz | Width at 100 K | 300 K | 600 K | From isotopes | Lifetime at 300 K (ps) |
| --- | --- | --- | --- | --- | --- | --- |
| 4 | 1.40 | 0.0068 | 0.0265 | 0.0551 | 0.0002 | 5.96 |
| 5 | 1.53 | 0.0083 | 0.0329 | 0.0687 | 0.0002 | 4.80 |
| 6 | 1.63 | 0.0057 | 0.0265 | 0.0566 | 0.0004 | 5.92 |
| 7 | 1.70 | 0.0092 | 0.0379 | 0.0792 | 0.0003 | 4.17 |
| 8 | 1.99 | 0.0112 | 0.0484 | 0.1023 | 0.0003 | 3.27 |
| 9 | 2.01 | 0.0126 | 0.0540 | 0.1142 | 0.0011 | 2.89 |
| 10 | 2.10 | 0.0188 | 0.0788 | 0.1653 | 0.0009 | 2.00 |
| 11 | 2.18 | 0.0130 | 0.0541 | 0.1138 | 0.0020 | 2.84 |
| 12 | 2.19 | 0.0088 | 0.0409 | 0.0877 | 0.0009 | 3.81 |
| 13 | 2.34 | 0.0277 | 0.1215 | 0.2562 | 0.0004 | 1.31 |
| 14 | 2.35 | 0.0173 | 0.0774 | 0.1644 | 0.0009 | 2.03 |
| 15 | 2.49 | 0.0161 | 0.0746 | 0.1590 | 0.0003 | 2.12 |
| 16 | 2.61 | 0.0166 | 0.0704 | 0.1482 | 0.0011 | 2.23 |
| 17 | 2.69 | 0.0138 | 0.0598 | 0.1264 | 0.0008 | 2.62 |
| 18 | 2.69 | 0.0128 | 0.0572 | 0.1216 | 0.0009 | 2.74 |
| 19 | 2.70 | 0.0148 | 0.0631 | 0.1326 | 0.0010 | 2.48 |
| 20 | 2.91 | 0.0141 | 0.0610 | 0.1290 | 0.0004 | 2.59 |
| 21 | 2.94 | 0.0180 | 0.0789 | 0.1665 | 0.0005 | 2.01 |
| 22 | 3.07 | 0.0206 | 0.0857 | 0.1803 | 0.0003 | 1.85 |
| 23 | 3.26 | 0.0182 | 0.0807 | 0.1716 | 0.0007 | 1.96 |
| 24 | 3.40 | 0.0149 | 0.0645 | 0.1371 | 0.0006 | 2.44 |
| 25 | 3.40 | 0.0245 | 0.0939 | 0.1953 | 0.0011 | 1.67 |
| 26 | 3.56 | 0.0187 | 0.0801 | 0.1697 | 0.0009 | 1.97 |
| 27 | 3.58 | 0.0184 | 0.0799 | 0.1698 | 0.0007 | 1.97 |
| 28 | 3.64 | 0.0180 | 0.0742 | 0.1565 | 0.0010 | 2.12 |
| 29 | 3.72 | 0.0169 | 0.0759 | 0.1617 | 0.0002 | 2.09 |
| 30 | 3.78 | 0.0201 | 0.0907 | 0.1939 | 0.0004 | 1.75 |
| 31 | 4.03 | 0.0340 | 0.1317 | 0.2760 | 0.0007 | 1.20 |
| 32 | 4.04 | 0.0335 | 0.1232 | 0.2559 | 0.0007 | 1.28 |
| 33 | 4.06 | 0.0207 | 0.0898 | 0.1908 | 0.0002 | 1.77 |
| 34 | 4.20 | 0.0345 | 0.1354 | 0.2834 | 0.0002 | 1.17 |
| 35 | 4.27 | 0.0433 | 0.1522 | 0.3128 | 0.0001 | 1.04 |
| 36 | 4.32 | 0.0280 | 0.1106 | 0.2314 | 0.0004 | 1.43 |
| 37 | 4.34 | 0.0415 | 0.1532 | 0.3180 | 0.0005 | 1.04 |
| 38 | 4.50 | 0.0323 | 0.1241 | 0.2593 | 0.0003 | 1.28 |
| 39 | 4.54 | 0.0329 | 0.1249 | 0.2611 | 0.0005 | 1.27 |
| 40 | 4.60 | 0.0341 | 0.1313 | 0.2765 | 0.0002 | 1.21 |
| 41 | 4.76 | 0.0431 | 0.1564 | 0.3250 | 0.0003 | 1.02 |
| 42 | 4.77 | 0.0349 | 0.1396 | 0.2945 | 0.0001 | 1.14 |
| 43 | 4.98 | 0.0430 | 0.1590 | 0.3335 | 0.0007 | 0.997 |
| 44 | 5.02 | 0.0316 | 0.1196 | 0.2495 | 0.0007 | 1.32 |
| 45 | 5.11 | 0.0287 | 0.1160 | 0.2451 | 0.0003 | 1.37 |
| 46 | 5.14 | 0.0342 | 0.1362 | 0.2870 | 0.0004 | 1.16 |
| 47 | 5.22 | 0.0321 | 0.1331 | 0.2823 | 0.0002 | 1.19 |
| 48 | 5.42 | 0.0234 | 0.0982 | 0.2089 | 0.0015 | 1.60 |
| 49 | 5.47 | 0.0359 | 0.1405 | 0.2963 | 0.0002 | 1.13 |
| 50 | 5.60 | 0.0356 | 0.1595 | 0.3436 | 0.0004 | 0.995 |
| 51 | 5.72 | 0.0414 | 0.1628 | 0.3435 | 0.0013 | 0.970 |
| 52 | 5.77 | 0.0484 | 0.1765 | 0.3680 | 0.0002 | 0.901 |
| 53 | 5.78 | 0.0472 | 0.1735 | 0.3620 | 0.0002 | 0.916 |
| 54 | 5.89 | 0.0330 | 0.1282 | 0.2702 | 0.0013 | 1.23 |
| 55 | 6.02 | 0.0413 | 0.1670 | 0.3517 | 0.0010 | 0.948 |
| 56 | 6.12 | 0.0352 | 0.1397 | 0.2954 | 0.0005 | 1.14 |
| 57 | 6.16 | 0.0364 | 0.1422 | 0.2998 | 0.0022 | 1.10 |
| 58 | 6.23 | 0.0581 | 0.2062 | 0.4285 | 0.0010 | 0.768 |
| 59 | 6.33 | 0.0399 | 0.1588 | 0.3349 | 0.0011 | 0.996 |
| 60 | 6.36 | 0.0458 | 0.1708 | 0.3584 | 0.0014 | 0.924 |
| 61 | 6.37 | 0.0564 | 0.2161 | 0.4562 | 0.0010 | 0.733 |
| 62 | 6.60 | 0.0442 | 0.1557 | 0.3236 | 0.0011 | 1.02 |
| 63 | 6.69 | 0.0525 | 0.1831 | 0.3800 | 0.0026 | 0.857 |
| 64 | 6.72 | 0.0537 | 0.1872 | 0.3866 | 0.0011 | 0.845 |
| 65 | 6.75 | 0.0530 | 0.1852 | 0.3843 | 0.0010 | 0.855 |
| 66 | 6.92 | 0.0644 | 0.2248 | 0.4671 | 0.0004 | 0.707 |
| 67 | 7.08 | 0.0660 | 0.2236 | 0.4625 | 0.0011 | 0.708 |
| 68 | 7.09 | 0.0787 | 0.2809 | 0.5861 | 0.0011 | 0.564 |
| 69 | 7.21 | 0.0588 | 0.2028 | 0.4202 | 0.0008 | 0.782 |
| 70 | 7.24 | 0.0674 | 0.2342 | 0.4868 | 0.0008 | 0.677 |
| 71 | 7.36 | 0.0494 | 0.1829 | 0.3841 | 0.0014 | 0.863 |
| 72 | 7.45 | 0.0782 | 0.2611 | 0.5388 | 0.0011 | 0.607 |
| 73 | 7.46 | 0.0442 | 0.1756 | 0.3716 | 0.0010 | 0.901 |
| 74 | 7.78 | 0.0679 | 0.2569 | 0.5406 | 0.0014 | 0.616 |
| 75 | 7.88 | 0.0799 | 0.3065 | 0.6469 | 0.0037 | 0.513 |
| 76 | 7.92 | 0.0699 | 0.2900 | 0.6162 | 0.0018 | 0.546 |
| 77 | 8.09 | 0.0584 | 0.2051 | 0.4266 | 0.0010 | 0.772 |
| 78 | 8.23 | 0.0525 | 0.2088 | 0.4431 | 0.0020 | 0.755 |
| 79 | 8.39 | 0.0856 | 0.3212 | 0.6751 | 0.0020 | 0.492 |
| 80 | 8.40 | 0.0937 | 0.3610 | 0.7608 | 0.0014 | 0.439 |
| 81 | 8.48 | 0.0882 | 0.2828 | 0.5801 | 0.0025 | 0.558 |
| 82 | 8.52 | 0.0595 | 0.2120 | 0.4434 | 0.0026 | 0.742 |
| 83 | 8.69 | 0.0905 | 0.3138 | 0.6510 | 0.0059 | 0.498 |
| 84 | 8.90 | 0.0727 | 0.2653 | 0.5550 | 0.0007 | 0.598 |
| 85 | 8.93 | 0.1107 | 0.3843 | 0.7982 | 0.0055 | 0.408 |
| 86 | 8.99 | 0.0796 | 0.2430 | 0.4956 | 0.0023 | 0.649 |
| 87 | 9.12 | 0.0966 | 0.2994 | 0.6100 | 0.0045 | 0.524 |
| 88 | 9.16 | 0.0889 | 0.2829 | 0.5806 | 0.0042 | 0.554 |
| 89 | 9.23 | 0.0827 | 0.2773 | 0.5730 | 0.0018 | 0.570 |
| 90 | 9.27 | 0.0793 | 0.2431 | 0.4951 | 0.0015 | 0.651 |
| 91 | 9.33 | 0.1346 | 0.4086 | 0.8315 | 0.0040 | 0.386 |
| 92 | 9.40 | 0.1092 | 0.3270 | 0.6626 | 0.0036 | 0.481 |
| 93 | 9.61 | 0.1022 | 0.3268 | 0.6697 | 0.0054 | 0.479 |
| 94 | 9.69 | 0.0830 | 0.2572 | 0.5252 | 0.0061 | 0.604 |
| 95 | 9.86 | 0.0908 | 0.2760 | 0.5608 | 0.0099 | 0.557 |
| 96 | 10.18 | 0.1260 | 0.3560 | 0.7155 | 0.0002 | 0.447 |
| 97 | 10.34 | 0.0967 | 0.2924 | 0.5941 | 0.0026 | 0.539 |
| 98 | 10.34 | 0.1323 | 0.3776 | 0.7611 | 0.0054 | 0.416 |
| 99 | 10.48 | 0.0890 | 0.2626 | 0.5316 | 0.0031 | 0.599 |
| 100 | 10.59 | 0.1251 | 0.3617 | 0.7299 | 0.0024 | 0.437 |
| 101 | 10.77 | 0.1705 | 0.4989 | 1.0096 | 0.0040 | 0.316 |
| 102 | 10.82 | 0.0973 | 0.2782 | 0.5609 | 0.0049 | 0.562 |
| 103 | 10.82 | 0.1105 | 0.3152 | 0.6344 | 0.0056 | 0.496 |
| 104 | 11.03 | 0.0973 | 0.2801 | 0.5663 | 0.0031 | 0.562 |
| 105 | 11.13 | 0.1053 | 0.3031 | 0.6109 | 0.0022 | 0.521 |
| 106 | 11.25 | 0.1166 | 0.3276 | 0.6594 | 0.0089 | 0.473 |
| 107 | 11.46 | 0.0982 | 0.2649 | 0.5288 | 0.0064 | 0.587 |
| 108 | 11.80 | 0.1229 | 0.3404 | 0.6820 | 0.0052 | 0.461 |
| 109 | 11.84 | 0.1493 | 0.3926 | 0.7800 | 0.0214 | 0.384 |
| 110 | 11.95 | 0.1674 | 0.4301 | 0.8515 | 0.0134 | 0.359 |
| 111 | 11.98 | 0.1573 | 0.4031 | 0.7981 | 0.0023 | 0.393 |
| 112 | 12.09 | 0.1842 | 0.4825 | 0.9573 | 0.0106 | 0.323 |
| 113 | 12.19 | 0.1730 | 0.4459 | 0.8829 | 0.0040 | 0.354 |
| 114 | 12.26 | 0.1287 | 0.3224 | 0.6360 | 0.0138 | 0.473 |
| 115 | 12.36 | 0.1440 | 0.3706 | 0.7337 | 0.0082 | 0.420 |
| 116 | 12.41 | 0.1520 | 0.4053 | 0.8067 | 0.0065 | 0.386 |
| 117 | 12.75 | 0.1634 | 0.4114 | 0.8127 | 0.0287 | 0.362 |
| 118 | 12.76 | 0.1640 | 0.4001 | 0.7861 | 0.0163 | 0.382 |
| 119 | 12.98 | 0.1822 | 0.4778 | 0.9492 | 0.0111 | 0.326 |
| 120 | 13.03 | 0.1935 | 0.5020 | 0.9952 | 0.0089 | 0.311 |
| 121 | 13.11 | 0.1772 | 0.5025 | 1.0136 | 0.0029 | 0.315 |
| 122 | 13.16 | 0.1815 | 0.4885 | 0.9765 | 0.0014 | 0.325 |
| 123 | 13.29 | 0.2012 | 0.5288 | 1.0551 | 0.0094 | 0.296 |
| 124 | 13.32 | 0.1806 | 0.4331 | 0.8477 | 0.0187 | 0.352 |
| 125 | 13.60 | 0.1634 | 0.3852 | 0.7506 | 0.0137 | 0.399 |
| 126 | 13.80 | 0.2021 | 0.4483 | 0.8636 | 0.0140 | 0.344 |
| 127 | 13.86 | 0.1569 | 0.3916 | 0.7699 | 0.0069 | 0.399 |
| 128 | 14.01 | 0.1697 | 0.3823 | 0.7383 | 0.0132 | 0.402 |
| 129 | 14.07 | 0.1760 | 0.3708 | 0.7075 | 0.0199 | 0.407 |
| 130 | 14.14 | 0.2190 | 0.4838 | 0.9320 | 0.0150 | 0.319 |
| 131 | 14.16 | 0.2051 | 0.4447 | 0.8531 | 0.0079 | 0.352 |
| 132 | 14.18 | 0.2499 | 0.5421 | 1.0395 | 0.0077 | 0.289 |
| 133 | 14.45 | 0.2119 | 0.4524 | 0.8650 | 0.0065 | 0.347 |
| 134 | 14.58 | 0.2905 | 0.5856 | 1.1088 | 0.0105 | 0.267 |
| 135 | 14.62 | 0.2032 | 0.4433 | 0.8508 | 0.0197 | 0.344 |
| 136 | 14.80 | 0.2562 | 0.5193 | 0.9841 | 0.0083 | 0.302 |
| 137 | 14.96 | 0.2191 | 0.4688 | 0.8963 | 0.0140 | 0.330 |
| 138 | 15.12 | 0.2040 | 0.4137 | 0.7827 | 0.0111 | 0.375 |
| 139 | 15.20 | 0.2412 | 0.5142 | 0.9799 | 0.0120 | 0.303 |
| 140 | 15.45 | 0.2395 | 0.4821 | 0.9096 | 0.0048 | 0.327 |
| 141 | 15.59 | 0.2339 | 0.5057 | 0.9665 | 0.0038 | 0.312 |
| 142 | 15.72 | 0.3044 | 0.6175 | 1.1657 | 0.0006 | 0.257 |
| 143 | 15.96 | 0.2953 | 0.5851 | 1.0985 | 0.0186 | 0.264 |
| 144 | 16.52 | 0.3280 | 0.6313 | 1.1776 | 0.0043 | 0.250 |
| 145 | 16.69 | 0.2822 | 0.5750 | 1.0823 | 0.0039 | 0.275 |
| 146 | 16.88 | 0.3280 | 0.6191 | 1.1492 | 0.0076 | 0.254 |
| 147 | 17.14 | 0.2239 | 0.4107 | 0.7584 | 0.0045 | 0.383 |
| 148 | 17.51 | 0.3442 | 0.6744 | 1.2577 | 0.0037 | 0.235 |
| 149 | 17.78 | 0.3520 | 0.6424 | 1.1821 | 0.0152 | 0.242 |
| 150 | 18.26 | 0.3698 | 0.6728 | 1.2353 | 0.0048 | 0.235 |

Over the whole mesh at 300 K, with the branches numbered by frequency and the means weighted by heat capacity:

| Branch | Mean THz | Heat capacity (kJ/(m³ K)) | Mean speed (km/s) | Mean width (THz) | Particle conductivity (mW/(m K)) |
| --- | --- | --- | --- | --- | --- |
| 1 | 1.23 | 19.8 | 1.293 | 0.0218 | 242.5 |
| 2 | 1.33 | 19.8 | 1.296 | 0.0224 | 218.5 |
| 3 | 1.53 | 19.8 | 0.982 | 0.0268 | 98.3 |
| 4 | 1.63 | 20.0 | 0.759 | 0.0294 | 33.5 |
| 5 | 1.76 | 20.0 | 0.529 | 0.0340 | 14.5 |
| 6 | 1.83 | 20.0 | 0.516 | 0.0379 | 12.9 |
| 7 | 1.96 | 20.0 | 0.559 | 0.0456 | 10.0 |
| 8 | 2.04 | 20.0 | 0.506 | 0.0490 | 10.4 |
| 9 | 2.13 | 19.9 | 0.478 | 0.0522 | 5.7 |
| 10 | 2.18 | 19.9 | 0.363 | 0.0538 | 3.2 |
| 11 | 2.27 | 19.9 | 0.441 | 0.0560 | 4.8 |
| 12 | 2.36 | 19.9 | 0.448 | 0.0600 | 4.5 |
| 13 | 2.48 | 19.9 | 0.430 | 0.0651 | 3.9 |
| 14 | 2.54 | 19.9 | 0.360 | 0.0659 | 3.0 |
| 15 | 2.65 | 19.8 | 0.425 | 0.0614 | 4.3 |
| 16 | 2.71 | 19.8 | 0.488 | 0.0649 | 4.9 |
| 17 | 2.80 | 19.8 | 0.451 | 0.0641 | 3.8 |
| 18 | 2.87 | 19.8 | 0.628 | 0.0651 | 7.2 |
| 19 | 2.98 | 19.8 | 0.478 | 0.0672 | 4.4 |
| 20 | 3.04 | 19.7 | 0.512 | 0.0653 | 4.9 |
| 21 | 3.15 | 19.7 | 0.453 | 0.0691 | 3.8 |
| 22 | 3.22 | 19.7 | 0.392 | 0.0739 | 2.7 |
| 23 | 3.34 | 19.7 | 0.439 | 0.0758 | 3.3 |
| 24 | 3.41 | 19.6 | 0.415 | 0.0772 | 2.8 |
| 25 | 3.53 | 19.6 | 0.309 | 0.0829 | 1.6 |
| 26 | 3.59 | 19.6 | 0.334 | 0.0846 | 1.9 |
| 27 | 3.69 | 19.6 | 0.434 | 0.0884 | 2.8 |
| 28 | 3.76 | 19.5 | 0.412 | 0.0880 | 2.4 |
| 29 | 3.88 | 19.5 | 0.342 | 0.0964 | 1.6 |
| 30 | 3.95 | 19.5 | 0.382 | 0.1011 | 1.8 |
| 31 | 4.06 | 19.4 | 0.381 | 0.1089 | 1.7 |
| 32 | 4.11 | 19.4 | 0.445 | 0.1124 | 2.2 |
| 33 | 4.23 | 19.4 | 0.386 | 0.1155 | 1.6 |
| 34 | 4.30 | 19.4 | 0.431 | 0.1217 | 2.0 |
| 35 | 4.40 | 19.3 | 0.432 | 0.1252 | 1.9 |
| 36 | 4.45 | 19.3 | 0.483 | 0.1303 | 2.3 |
| 37 | 4.53 | 19.3 | 0.461 | 0.1332 | 2.2 |
| 38 | 4.60 | 19.2 | 0.446 | 0.1263 | 2.0 |
| 39 | 4.69 | 19.2 | 0.424 | 0.1407 | 1.7 |
| 40 | 4.75 | 19.2 | 0.384 | 0.1393 | 1.3 |
| 41 | 4.85 | 19.2 | 0.420 | 0.1464 | 1.6 |
| 42 | 4.91 | 19.1 | 0.441 | 0.1405 | 1.6 |
| 43 | 5.01 | 19.1 | 0.446 | 0.1449 | 1.6 |
| 44 | 5.06 | 19.1 | 0.347 | 0.1429 | 1.1 |
| 45 | 5.16 | 19.0 | 0.361 | 0.1394 | 1.2 |
| 46 | 5.22 | 19.0 | 0.389 | 0.1419 | 1.4 |
| 47 | 5.33 | 19.0 | 0.441 | 0.1350 | 2.0 |
| 48 | 5.42 | 18.9 | 0.380 | 0.1317 | 1.4 |
| 49 | 5.52 | 18.9 | 0.346 | 0.1307 | 1.2 |
| 50 | 5.59 | 18.8 | 0.292 | 0.1341 | 0.8 |
| 51 | 5.67 | 18.8 | 0.321 | 0.1430 | 0.9 |
| 52 | 5.73 | 18.8 | 0.314 | 0.1471 | 0.9 |
| 53 | 5.82 | 18.7 | 0.339 | 0.1437 | 1.0 |
| 54 | 5.88 | 18.7 | 0.361 | 0.1495 | 1.0 |
| 55 | 5.97 | 18.7 | 0.341 | 0.1521 | 0.9 |
| 56 | 6.03 | 18.6 | 0.379 | 0.1504 | 1.1 |
| 57 | 6.13 | 18.6 | 0.344 | 0.1494 | 1.0 |
| 58 | 6.18 | 18.6 | 0.365 | 0.1522 | 1.0 |
| 59 | 6.28 | 18.5 | 0.320 | 0.1587 | 0.8 |
| 60 | 6.33 | 18.5 | 0.308 | 0.1729 | 0.7 |
| 61 | 6.44 | 18.4 | 0.310 | 0.1846 | 0.6 |
| 62 | 6.50 | 18.4 | 0.309 | 0.1765 | 0.7 |
| 63 | 6.60 | 18.4 | 0.357 | 0.1823 | 0.8 |
| 64 | 6.65 | 18.3 | 0.310 | 0.1840 | 0.7 |
| 65 | 6.75 | 18.3 | 0.313 | 0.1983 | 0.6 |
| 66 | 6.81 | 18.3 | 0.363 | 0.1992 | 0.8 |
| 67 | 6.96 | 18.2 | 0.423 | 0.2126 | 1.0 |
| 68 | 7.05 | 18.1 | 0.419 | 0.2084 | 1.0 |
| 69 | 7.15 | 18.1 | 0.407 | 0.2289 | 0.8 |
| 70 | 7.22 | 18.0 | 0.413 | 0.2289 | 0.9 |
| 71 | 7.34 | 18.0 | 0.452 | 0.2254 | 1.1 |
| 72 | 7.42 | 17.9 | 0.386 | 0.2288 | 0.8 |
| 73 | 7.55 | 17.8 | 0.393 | 0.2450 | 0.8 |
| 74 | 7.64 | 17.8 | 0.547 | 0.2498 | 1.5 |
| 75 | 7.81 | 17.7 | 0.477 | 0.2643 | 1.0 |
| 76 | 7.90 | 17.7 | 0.446 | 0.2671 | 0.9 |
| 77 | 8.02 | 17.6 | 0.412 | 0.2628 | 0.8 |
| 78 | 8.10 | 17.5 | 0.401 | 0.2751 | 0.7 |
| 79 | 8.26 | 17.4 | 0.453 | 0.3007 | 0.9 |
| 80 | 8.34 | 17.4 | 0.399 | 0.3052 | 0.6 |
| 81 | 8.50 | 17.3 | 0.375 | 0.2958 | 0.5 |
| 82 | 8.58 | 17.2 | 0.327 | 0.2927 | 0.4 |
| 83 | 8.72 | 17.2 | 0.404 | 0.3048 | 0.6 |
| 84 | 8.79 | 17.1 | 0.402 | 0.2929 | 0.6 |
| 85 | 8.93 | 17.0 | 0.331 | 0.3113 | 0.4 |
| 86 | 9.01 | 17.0 | 0.378 | 0.2810 | 0.6 |
| 87 | 9.15 | 16.9 | 0.413 | 0.2888 | 0.7 |
| 88 | 9.23 | 16.8 | 0.412 | 0.2882 | 0.7 |
| 89 | 9.36 | 16.8 | 0.450 | 0.2865 | 0.8 |
| 90 | 9.42 | 16.7 | 0.401 | 0.3160 | 0.6 |
| 91 | 9.60 | 16.6 | 0.513 | 0.3027 | 0.9 |
| 92 | 9.65 | 16.6 | 0.486 | 0.2961 | 0.9 |
| 93 | 9.81 | 16.5 | 0.528 | 0.2969 | 1.1 |
| 94 | 9.88 | 16.4 | 0.499 | 0.3060 | 0.9 |
| 95 | 10.02 | 16.3 | 0.365 | 0.3118 | 0.5 |
| 96 | 10.12 | 16.3 | 0.371 | 0.3047 | 0.5 |
| 97 | 10.26 | 16.2 | 0.372 | 0.3283 | 0.5 |
| 98 | 10.32 | 16.1 | 0.304 | 0.3166 | 0.3 |
| 99 | 10.44 | 16.0 | 0.426 | 0.3246 | 0.5 |
| 100 | 10.54 | 16.0 | 0.372 | 0.3253 | 0.5 |
| 101 | 10.76 | 15.8 | 0.320 | 0.3602 | 0.3 |
| 102 | 10.85 | 15.8 | 0.451 | 0.3703 | 0.7 |
| 103 | 10.97 | 15.7 | 0.340 | 0.3979 | 0.3 |
| 104 | 11.05 | 15.6 | 0.335 | 0.3830 | 0.3 |
| 105 | 11.20 | 15.5 | 0.491 | 0.3466 | 0.7 |
| 106 | 11.36 | 15.4 | 0.524 | 0.3489 | 0.7 |
| 107 | 11.53 | 15.3 | 0.432 | 0.3479 | 0.5 |
| 108 | 11.70 | 15.2 | 0.458 | 0.3831 | 0.5 |
| 109 | 11.85 | 15.0 | 0.321 | 0.3971 | 0.3 |
| 110 | 11.92 | 15.0 | 0.243 | 0.4224 | 0.1 |
| 111 | 12.05 | 14.9 | 0.395 | 0.4271 | 0.4 |
| 112 | 12.14 | 14.8 | 0.217 | 0.4397 | 0.1 |
| 113 | 12.24 | 14.8 | 0.342 | 0.4303 | 0.3 |
| 114 | 12.31 | 14.7 | 0.386 | 0.4229 | 0.3 |
| 115 | 12.46 | 14.6 | 0.508 | 0.4052 | 0.6 |
| 116 | 12.56 | 14.5 | 0.577 | 0.4140 | 0.8 |
| 117 | 12.74 | 14.4 | 0.427 | 0.4398 | 0.4 |
| 118 | 12.82 | 14.3 | 0.339 | 0.4501 | 0.3 |
| 119 | 12.97 | 14.2 | 0.401 | 0.4751 | 0.3 |
| 120 | 13.02 | 14.2 | 0.326 | 0.4678 | 0.2 |
| 121 | 13.25 | 14.0 | 0.360 | 0.4827 | 0.3 |
| 122 | 13.33 | 14.0 | 0.351 | 0.4849 | 0.2 |
| 123 | 13.48 | 13.9 | 0.363 | 0.4908 | 0.3 |
| 124 | 13.57 | 13.8 | 0.394 | 0.4756 | 0.3 |
| 125 | 13.73 | 13.7 | 0.324 | 0.4668 | 0.2 |
| 126 | 13.81 | 13.6 | 0.392 | 0.4475 | 0.3 |
| 127 | 13.95 | 13.5 | 0.343 | 0.4370 | 0.2 |
| 128 | 14.00 | 13.5 | 0.284 | 0.4424 | 0.2 |
| 129 | 14.13 | 13.4 | 0.406 | 0.4747 | 0.3 |
| 130 | 14.22 | 13.3 | 0.444 | 0.4820 | 0.4 |
| 131 | 14.38 | 13.2 | 0.515 | 0.4820 | 0.5 |
| 132 | 14.46 | 13.1 | 0.427 | 0.4864 | 0.3 |
| 133 | 14.60 | 13.0 | 0.417 | 0.4759 | 0.3 |
| 134 | 14.68 | 13.0 | 0.441 | 0.5152 | 0.3 |
| 135 | 14.85 | 12.8 | 0.449 | 0.5162 | 0.3 |
| 136 | 14.96 | 12.8 | 0.444 | 0.5172 | 0.3 |
| 137 | 15.13 | 12.6 | 0.489 | 0.5406 | 0.4 |
| 138 | 15.22 | 12.6 | 0.465 | 0.5426 | 0.3 |
| 139 | 15.41 | 12.4 | 0.488 | 0.5571 | 0.3 |
| 140 | 15.54 | 12.3 | 0.560 | 0.5701 | 0.4 |
| 141 | 15.83 | 12.1 | 0.660 | 0.5641 | 0.7 |
| 142 | 15.92 | 12.0 | 0.612 | 0.5777 | 0.5 |
| 143 | 16.18 | 11.8 | 0.706 | 0.5686 | 1.1 |
| 144 | 16.31 | 11.8 | 0.723 | 0.5871 | 0.7 |
| 145 | 16.70 | 11.5 | 0.958 | 0.5799 | 1.4 |
| 146 | 16.94 | 11.3 | 0.842 | 0.5568 | 1.0 |
| 147 | 17.31 | 11.0 | 0.944 | 0.5621 | 1.3 |
| 148 | 17.53 | 10.9 | 0.783 | 0.6072 | 0.7 |
| 149 | 17.86 | 10.6 | 1.079 | 0.6347 | 1.7 |
| 150 | 18.11 | 10.4 | 1.218 | 0.6812 | 1.7 |

The heat capacity comes to 2.53 MJ/(m³ K), and the last column to 0.817 W/(m K). The mean mode moves at 0.45 km/s and has a width of 0.24 THz, against a mean spacing between branches of 18.81/150 = 0.13 THz. Weighted by the particle conductivity, the median speed is 2.02 km/s, the median lifetime 12 ps and the median mean free path 25 nm.

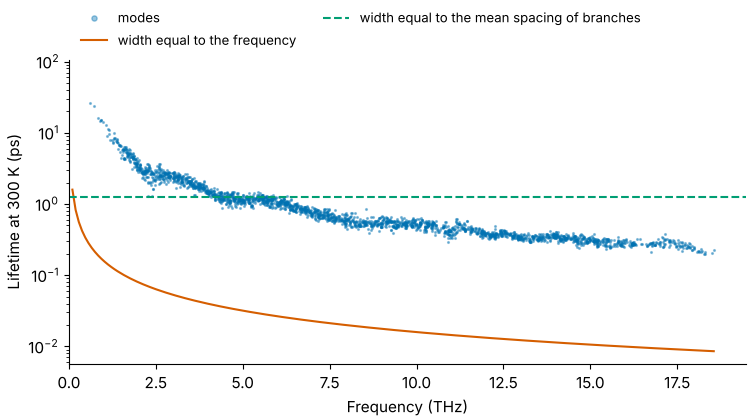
The lifetimes at 300 K of 2,500 modes of S29, picked at random from the mesh's distinct wave vectors. Modes below the dashed line overlap their neighbours, as do some above it where branches crowd. Below the solid line a mode would hardly oscillate, and none of those drawn lies there.

#### The conductivity

Conductivities are in W/(m K). x, y and z are the Cartesian axes in which the conventional cell's unit vectors are a = (1.000, 0.000, 0.000), b = (0.000, 1.000, 0.000), c = (−0.181, 0.000, 0.984).

| T (K) | xx | yy | zz | yz | xz | xy | Mean as particles | Mean between branches | Mean in total | Width ÷ frequency, capped at 100%, mean by heat capacity |
| --- | --- | --- | --- | --- | --- | --- | --- | --- | --- | --- |
| 50 | 13.091 | 8.409 | 7.056 | 0.000 | −0.143 | 0.000 | 9.467 | 0.052 | 9.518 | 0.2% |
| 100 | 4.782 | 2.940 | 2.479 | 0.000 | −0.085 | 0.000 | 3.208 | 0.192 | 3.400 | 0.7% |
| 150 | 3.045 | 1.910 | 1.622 | 0.000 | −0.068 | 0.000 | 1.853 | 0.340 | 2.193 | 1.3% |
| 200 | 2.388 | 1.550 | 1.329 | 0.000 | −0.058 | 0.000 | 1.297 | 0.459 | 1.756 | 1.8% |
| 300 | 1.863 | 1.288 | 1.124 | 0.000 | −0.049 | 0.000 | 0.817 | 0.608 | 1.425 | 2.9% |
| 400 | 1.634 | 1.183 | 1.050 | 0.000 | −0.046 | 0.000 | 0.600 | 0.689 | 1.289 | 3.9% |
| 500 | 1.500 | 1.123 | 1.011 | 0.000 | −0.045 | 0.000 | 0.476 | 0.736 | 1.211 | 4.9% |
| 600 | 1.411 | 1.083 | 0.987 | 0.000 | −0.045 | 0.000 | 0.394 | 0.766 | 1.160 | 5.9% |
| 750 | 1.318 | 1.041 | 0.964 | 0.000 | −0.045 | 0.000 | 0.314 | 0.793 | 1.108 | 7.5% |
| 900 | 1.253 | 1.012 | 0.949 | 0.000 | −0.045 | 0.000 | 0.261 | 0.810 | 1.071 | 9.0% |

At 300 K the principal values are 1.12, 1.29 and 1.87, and the terms between branches give 43% of the mean. From 300 to 600 K the mean goes as T to the power −0.30, where particles with a classical heat capacity would give −1. The value at 50 K hangs on few modes, and is the least sure.

With the heat capacity C, the mean conductivity gives the diffusivity κ/C, which sets how fast a change of temperature spreads, and the effusivity √(κC), which sets how much heat a surface takes up.

| T (K) | κ (W/(m K)) | C (MJ/(m³ K)) | Diffusivity (mm²/s) | Effusivity (W √s/(m² K)) |
| --- | --- | --- | --- | --- |
| 100 | 3.40 | 1.21 | 2.81 | 2030 |
| 300 | 1.43 | 2.53 | 0.563 | 1900 |
| 600 | 1.16 | 2.88 | 0.403 | 1830 |

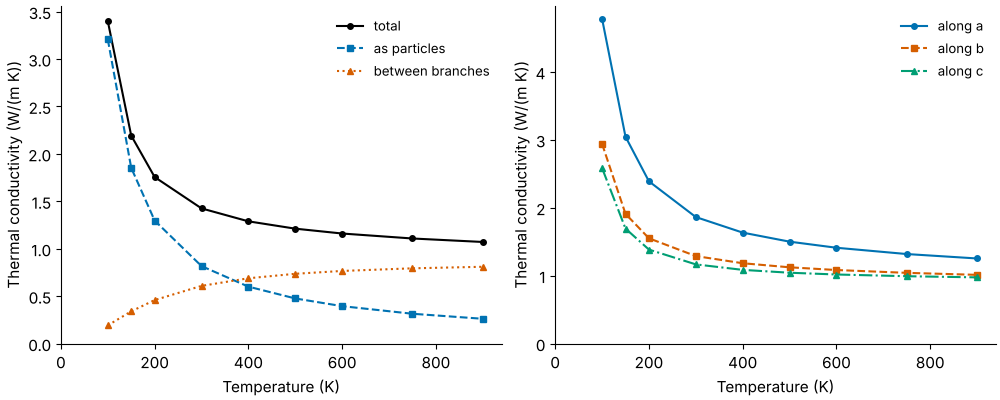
The lattice's thermal conductivity of S29, from the first run (on a mesh, with Lorentzian lines), as the mean over directions with its two parts (left), and in total along the conventional cell's axes (right).

#### Which phonons carry it

| Frequency (THz) | Particle conductivity at 300 K (mW/(m K)) |
| --- | --- |
| 0.00 to 0.93 | 283.2 |
| 0.93 to 1.86 | 335.4 |
| 1.86 to 2.78 | 58.2 |
| 2.78 to 3.71 | 36.3 |
| 3.71 to 4.64 | 21.7 |
| 4.64 to 5.57 | 17.1 |
| 5.57 to 6.49 | 10.9 |
| 6.49 to 7.42 | 8.5 |
| 7.42 to 8.35 | 7.3 |
| 8.35 to 9.28 | 4.7 |
| 9.28 to 10.20 | 6.4 |
| 10.20 to 11.13 | 3.4 |
| 11.13 to 12.06 | 3.0 |
| 12.06 to 12.99 | 3.0 |
| 12.99 to 13.92 | 2.2 |
| 13.92 to 14.84 | 2.6 |
| 14.84 to 15.77 | 2.1 |
| 15.77 to 16.70 | 3.4 |
| 16.70 to 17.63 | 3.7 |
| 17.63 to 18.55 | 3.6 |

| Mean free path up to (nm) | Share of the particle conductivity |
| --- | --- |
| 0.12 | 0.3% |
| 0.24 | 2.1% |
| 0.48 | 6.9% |
| 0.96 | 12.7% |
| 1.9 | 19.7% |
| 3.9 | 25.5% |
| 7.7 | 31.7% |
| 15 | 42.1% |
| 31 | 51.9% |
| 62 | 83.1% |

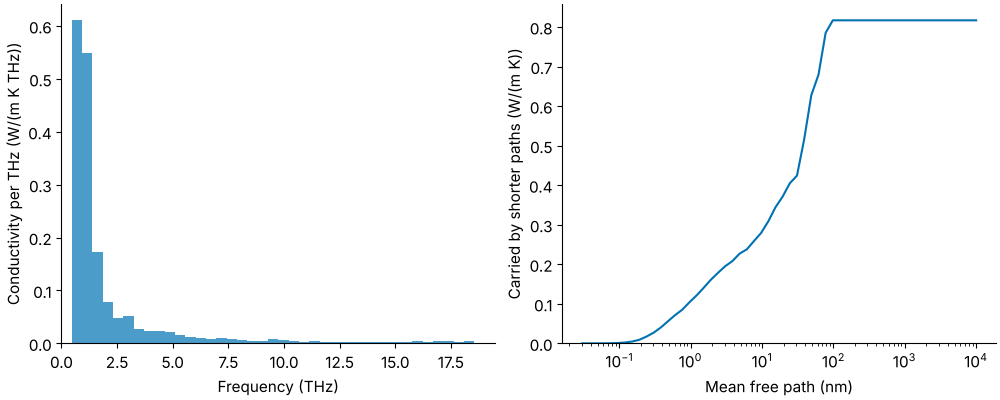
Which phonons of S29 carry the particle part of the conductivity at 300 K, by frequency (left) and accumulated over mean free path (right). Half of it comes from under 1.1 THz, and half from paths shorter than 25 nm.

Walls a distance L apart add a rate of about v/L to each mode. This is the mean conductivity with them, taking the terms between branches as unchanged, beside that of an isotopically pure crystal.

| T (K) | Large crystal | L = 10 nm | L = 30 nm | L = 100 nm | L = 1,000 nm | No isotopes |
| --- | --- | --- | --- | --- | --- | --- |
| 100 | 3.40 | 0.783 | 1.20 | 1.83 | 3.01 | 3.46 |
| 300 | 1.43 | 0.958 | 1.11 | 1.26 | 1.40 | 1.43 |
| 600 | 1.16 | 0.988 | 1.06 | 1.12 | 1.16 | 1.16 |

#### Convergence

At 300 K, as means over directions in W/(m K):

| Run | Wave vectors | Range of the constants (Å) | As particles | Between branches | Total |
| --- | --- | --- | --- | --- | --- |
| Main | 84 | 5.03 | 0.817 | 0.608 | 1.425 |
| Coarser mesh | 36 | 5.03 | 0.614 | 0.606 | 1.220 |
| Coarser mesh and shorter range | 36 | 4.12 | 0.577 | 0.610 | 1.187 |

The runs' differences give an error bar on the mean at 300 K. Where the finer mesh gives more, what a mesh misses is taken to go as its spacing.

| Source | Arithmetic | Change (W/(m K)) |
| --- | --- | --- |
| Mesh, carried on to an endless one | (1.425 − 1.220)/(∛(84/36) − 1) | 0.628 |
| Range of the constants | 1.187 − 1.220 | −0.033 |

The root of the sum of their squares is 0.629 W/(m K).

A finite mesh misses the longest sound waves, and relaxation times treat collisions that keep the crystal momentum as if they resisted the flow. Both tend to make the value too low, and leaving out four-phonon scattering and defects makes it too high.

### The polymorph's values

At 300 K the mean is 1.4 ± 0.6 W/(m K). That bar is the mean's alone, and covers the mesh and the range of the third-order constants, but those constants weren't tested against DFT for S29. It doesn't cover the harmonic supercell's size, four-phonon scattering, the shift of frequencies with temperature or defects, which may matter more.

At 300 K S29 conducts 1.86, 1.29 and 1.17 W/(m K) along its conventional axes a, b and c. Half of its particle part comes from mean free paths under 25 nm, and grains of 30 nm would bring the mean down to 1.11 W/(m K).

A screw axis or glide plane pairs bands on the zone's faces. Where the mesh has points there, their heat can be counted as coherence, so that share may be too high and the particle part too low. The total is hardly affected, but the figures for grains and free paths rest on the particle part. In S29 a coarser mesh changes the value at 300 K by −14%, so it isn't converged to better than that. For Mg in S29 40% of the rms force isn't harmonic at 600 K, so that element's motion is rough from there. No separate long-range electric term is added to the phonons, so the splitting of longitudinal from transverse optical modes is missing at Γ and rough near it. The values are for a perfect crystal, and assume that the phase survives at each temperature.



## Powder patterns and thermal motion of polymorph S29

DFT here is VASP in r²SCAN+rVV10.

The phonons here are calculated in the learned interatomic potential that was used for the structure search.

A powder pattern is how a laboratory would recognise the phase. The lines' places follow from the cell by Bragg's law, λ = 2d sin θ, and their strengths from the structure factor F = Σ f·exp(−2π² g·U·g)·exp(2πi g·r), summed over the atoms. Here g is the reciprocal vector of length 1/d, r an atom's place, U its tensor of mean square displacements, and f its scattering strength. For X-rays f starts at the atomic number and falls with sin θ/λ, and for neutrons it's a fixed length, which doesn't grow with the atomic number. Both come from standard tables for neutral, natural atoms. The wavelength is set to λ = 1.5406 Å (copper Kα₁) throughout.

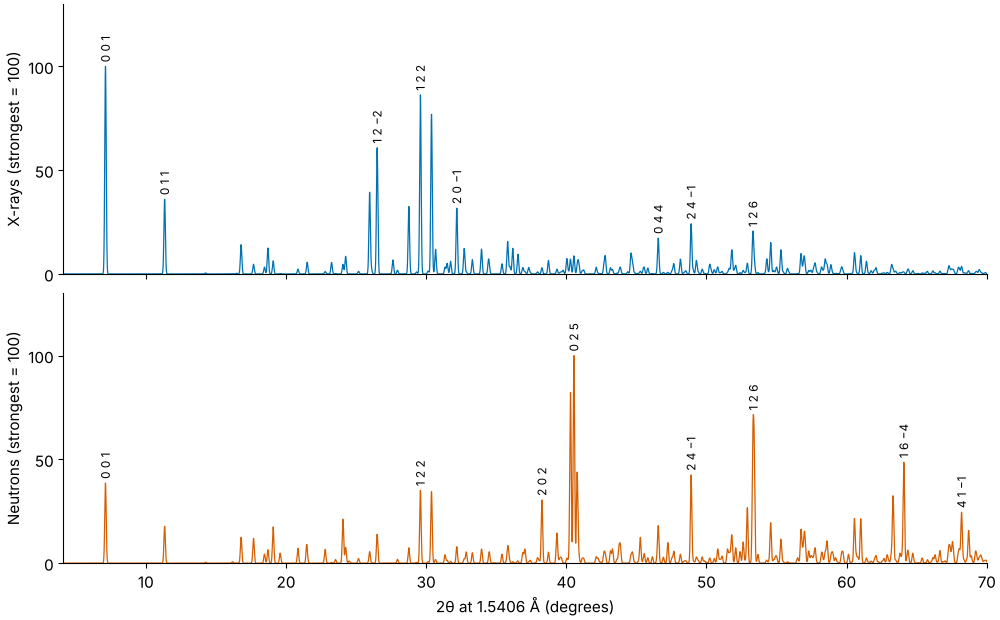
The calculated powder pattern of S29, for X-rays (top) and neutrons (bottom). Lines are given a full width of 0.12°, and some strong peaks are labelled, in the conventional cell of S29, by the reflection that adds the most at their top.

### Polymorph S29

DFT's static cell, in P2_1, has a = 5.529, b = 9.968 and c = 12.543 Å, with α = 90.0°, β = 100.5° and γ = 90.0°. The thermal strain comes from the learned potential's phonons in twelve strained cells. To first order it is the elastic compliance times Σ E·γ/V, where E is a mode's energy with its zero-point part, γ its Grüneisen tensor and V the volume. At 300 K that gives 0.61%, 0.56% and 0.56% along a, b and c. The cell then has a = 5.562, b = 10.023 and c = 12.613 Å, with α = 90.0°, β = 100.4° and γ = 90.0°, which is 1.7% larger in volume. The fractional coordinates are left as DFT's.

#### Thermal motion

An atom of mass m has U = Σ E·e·e*/(m·ω²), averaged over the mesh's wave vectors and summed over the branches, where E is a mode's energy with its zero-point part and e the atom's part of its eigenvector. These come from the learned potential's harmonic phonons, on a mesh of 12×6×4. A finite mesh misses a little of the longest waves' motion. At 300 K the distinct sites have the following, in Å², with B = 8π²U for the mean.

| Element and Wyckoff letter | x | y | z | Least U | Middle | Greatest | Mean U | B |
| --- | --- | --- | --- | --- | --- | --- | --- | --- |
| O a | 0.6499 | 0.2297 | 0.4000 | 0.0081 | 0.0088 | 0.0149 | 0.0106 | 0.84 |
| O a | 0.1516 | 0.2771 | 0.4078 | 0.0078 | 0.0096 | 0.0241 | 0.0138 | 1.09 |
| F a | 0.9633 | 0.7316 | 0.9974 | 0.0073 | 0.0083 | 0.0127 | 0.0094 | 0.75 |
| F a | 0.5656 | 0.0444 | 0.8900 | 0.0064 | 0.0086 | 0.0170 | 0.0107 | 0.84 |
| F a | 0.4962 | 0.7879 | 0.0021 | 0.0068 | 0.0090 | 0.0139 | 0.0099 | 0.78 |
| F a | 0.0851 | 0.4388 | 0.8994 | 0.0079 | 0.0087 | 0.0135 | 0.0100 | 0.79 |
| F a | 0.7497 | 0.2832 | 0.7967 | 0.0071 | 0.0090 | 0.0162 | 0.0108 | 0.85 |
| F a | 0.7388 | 0.7108 | 0.1969 | 0.0074 | 0.0093 | 0.0163 | 0.0110 | 0.87 |
| F a | 0.5494 | 0.7189 | 0.3978 | 0.0075 | 0.0174 | 0.0313 | 0.0187 | 1.48 |
| F a | 0.0571 | 0.8039 | 0.3939 | 0.0088 | 0.0193 | 0.0231 | 0.0171 | 1.35 |
| F a | 0.8203 | 0.0156 | 0.7098 | 0.0085 | 0.0182 | 0.0205 | 0.0158 | 1.24 |
| F a | 0.7697 | 0.0133 | 0.2904 | 0.0083 | 0.0188 | 0.0280 | 0.0184 | 1.45 |
| F a | 0.4016 | 0.0309 | 0.0903 | 0.0095 | 0.0097 | 0.0164 | 0.0118 | 0.93 |
| F a | 0.0743 | 0.9694 | 0.9245 | 0.0075 | 0.0090 | 0.0117 | 0.0094 | 0.74 |
| F a | 0.6454 | 0.7887 | 0.8064 | 0.0092 | 0.0151 | 0.0219 | 0.0154 | 1.22 |
| F a | 0.6925 | 0.4911 | 0.3242 | 0.0084 | 0.0162 | 0.0186 | 0.0144 | 1.14 |
| Mg a | 0.7754 | 0.3627 | 0.9404 | 0.0064 | 0.0072 | 0.0094 | 0.0077 | 0.61 |
| Mg a | 0.2964 | 0.1271 | 0.9528 | 0.0065 | 0.0072 | 0.0093 | 0.0077 | 0.60 |
| Mg a | 0.2505 | 0.3899 | 0.0555 | 0.0061 | 0.0078 | 0.0107 | 0.0082 | 0.65 |
| Mg a | 0.4546 | 0.6257 | 0.2598 | 0.0070 | 0.0076 | 0.0082 | 0.0076 | 0.60 |
| Mg a | 0.9430 | 0.8615 | 0.2458 | 0.0069 | 0.0088 | 0.0093 | 0.0083 | 0.66 |
| Sn a | 0.5898 | 0.6066 | 0.7097 | 0.0087 | 0.0092 | 0.0126 | 0.0102 | 0.80 |
| Sn a | 0.0855 | 0.8453 | 0.7346 | 0.0074 | 0.0099 | 0.0115 | 0.0096 | 0.76 |
| Sn a | 0.4747 | 0.3733 | 0.4840 | 0.0075 | 0.0097 | 0.0106 | 0.0093 | 0.73 |
| Sn a | 0.9739 | 0.1397 | 0.4966 | 0.0075 | 0.0112 | 0.0124 | 0.0104 | 0.82 |

| T (K) | Mean U of O | Mean U of F | Mean U of Mg | Mean U of Sn |
| --- | --- | --- | --- | --- |
| 0 | 0.0038 | 0.0042 | 0.0026 | 0.0016 |
| 100 | 0.0056 | 0.0058 | 0.0037 | 0.0036 |
| 200 | 0.0087 | 0.0092 | 0.0057 | 0.0067 |
| 300 | 0.0122 | 0.0131 | 0.0079 | 0.0099 |
| 400 | 0.0159 | 0.0170 | 0.0102 | 0.0131 |
| 600 | 0.0233 | 0.0251 | 0.0150 | 0.0195 |
| 900 | 0.0346 | 0.0373 | 0.0223 | 0.0293 |

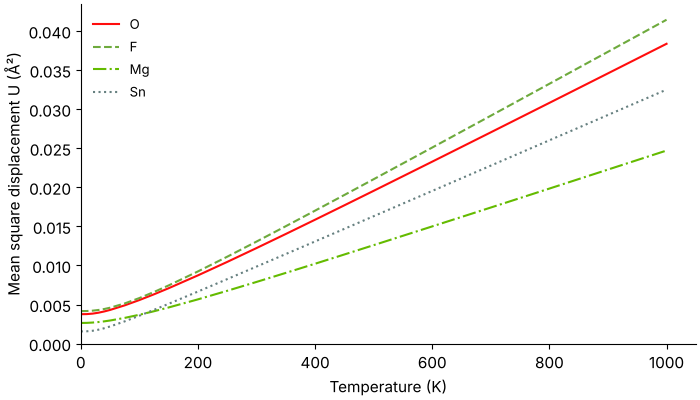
The harmonic mean square displacement along one direction in S29, averaged over directions and over each element's atoms. What remains at 0 K is zero-point motion.

#### The strongest X-ray line, worked through

For 0 0 1, d = 12.4047 Å, so 2θ = 7.12° and sin θ/λ = 0.0403 per Å. Each element's sum is over its atoms in the calculated cell of 50, and holds their phases and thermal factors.

| Element | f (electrons) | Sum, real part | Imaginary part |
| --- | --- | --- | --- |
| O | 7.87 | −3.287 | 0.000 |
| F | 8.88 | 7.464 | 0.000 |
| Mg | 11.67 | 5.578 | 0.000 |
| Sn | 49.29 | −4.678 | 0.000 |

Adding f times each sum gives |F| = 125.1 electrons. The line's strength is |F|² times the number of equivalent reflections, 2, times the Lorentz and polarisation factor (1 + cos²2θ)/(sin²θ·cos θ) = 515.7. Neutrons have the same form without the factor 1 + cos²2θ.

#### Lines

From 2θ = 3.1° to 70°, 231 distinct reflections reach 1% of the strongest for X-rays or for neutrons. These are the 150 strongest. Reflections that overlap are listed apart.

| h k l | d (Å) | 2θ (°) | Equivalents | X-ray F (electrons) | X-ray strength (strongest = 100) | Neutron F (fm) | Neutron strength (strongest = 100) |
| --- | --- | --- | --- | --- | --- | --- | --- |
| 0 0 1 | 12.4047 | 7.12 | 2 | 125.1 | 100.0 | 24.0 | 38.6 |
| 0 1 1 | 7.7963 | 11.34 | 4 | 84.8 | 36.0 | 18.3 | 17.7 |
| 0 1 2 | 5.2743 | 16.80 | 4 | 79.3 | 14.1 | 22.6 | 12.5 |
| 0 2 0 | 5.0117 | 17.68 | 2 | 67.8 | 4.7 | 32.9 | 11.9 |
| 1 1 0 | 4.8019 | 18.46 | 4 | 42.2 | 3.3 | 14.7 | 4.4 |
| 1 1 −1 | 4.7388 | 18.71 | 4 | 83.2 | 12.5 | 18.1 | 6.4 |
| 0 2 1 | 4.6468 | 19.08 | 4 | 60.4 | 6.3 | 30.3 | 17.5 |
| 1 0 −2 | 4.5296 | 19.58 | 2 | 16.3 | 0.2 | 23.1 | 4.8 |
| 1 1 1 | 4.2562 | 20.85 | 4 | 39.9 | 2.3 | 21.1 | 7.1 |
| 0 0 3 | 4.1349 | 21.47 | 2 | 18.8 | 0.2 | 31.5 | 7.5 |
| 1 1 −2 | 4.1277 | 21.51 | 4 | 63.7 | 5.5 | 11.2 | 1.9 |
| 0 2 2 | 3.8982 | 22.79 | 4 | 30.9 | 1.1 | 22.1 | 6.6 |
| 0 1 3 | 3.8224 | 23.25 | 4 | 69.5 | 5.5 | 5.1 | 0.3 |
| 1 2 0 | 3.6954 | 24.06 | 4 | 65.8 | 4.6 | 41.8 | 21.2 |
| 1 2 −1 | 3.6664 | 24.26 | 4 | 89.8 | 8.5 | 25.2 | 7.6 |
| 1 2 1 | 3.4287 | 25.97 | 4 | 207.5 | 39.3 | 23.0 | 5.6 |
| 1 2 −2 | 3.3605 | 26.50 | 4 | 264.0 | 60.9 | 37.2 | 13.9 |
| 0 3 1 | 3.2262 | 27.63 | 4 | 91.9 | 6.8 | 3.2 | 0.1 |
| 0 0 4 | 3.1012 | 28.76 | 2 | 297.6 | 32.5 | 41.4 | 7.4 |
| 1 2 2 | 3.0166 | 29.59 | 4 | 353.5 | 86.3 | 65.5 | 35.1 |
| 1 2 −3 | 2.9398 | 30.38 | 4 | 337.1 | 74.2 | 64.7 | 32.6 |
| 1 1 3 | 2.9128 | 30.67 | 4 | 136.3 | 11.9 | 15.1 | 1.7 |
| 1 3 0 | 2.8514 | 31.35 | 4 | 73.2 | 3.3 | 23.4 | 4.0 |
| 1 3 −1 | 2.8380 | 31.50 | 4 | 92.1 | 5.1 | 13.5 | 1.3 |
| 1 1 −4 | 2.8171 | 31.74 | 4 | 101.3 | 6.1 | 11.0 | 0.9 |
| 2 0 −1 | 2.7790 | 32.18 | 2 | 331.5 | 31.7 | 47.7 | 7.9 |
| 2 0 0 | 2.7353 | 32.71 | 2 | 210.1 | 12.3 | 24.7 | 2.1 |
| 1 3 1 | 2.7234 | 32.86 | 4 | 41.4 | 0.9 | 28.3 | 5.4 |
| 1 3 −2 | 2.6888 | 33.30 | 4 | 100.4 | 5.4 | 22.7 | 3.4 |
| 2 1 0 | 2.6388 | 33.95 | 4 | 141.8 | 10.3 | 26.7 | 4.5 |
| 0 2 4 | 2.6371 | 33.97 | 4 | 58.8 | 1.8 | 19.6 | 2.4 |
| 1 2 3 | 2.6018 | 34.44 | 4 | 101.0 | 5.1 | 7.3 | 0.3 |
| 2 1 −2 | 2.5970 | 34.51 | 4 | 48.9 | 1.2 | 24.8 | 3.8 |
| 1 2 −4 | 2.5329 | 35.41 | 4 | 102.2 | 4.9 | 27.1 | 4.3 |
| 0 4 0 | 2.5059 | 35.81 | 2 | 245.4 | 13.8 | 38.7 | 4.3 |
| 1 3 2 | 2.5027 | 35.85 | 4 | 75.0 | 2.6 | 27.6 | 4.4 |
| 2 1 1 | 2.4939 | 35.98 | 4 | 86.7 | 3.4 | 8.0 | 0.4 |
| 0 0 5 | 2.4809 | 36.18 | 2 | 235.1 | 12.3 | 15.5 | 0.7 |
| 0 4 1 | 2.4562 | 36.55 | 4 | 140.0 | 8.6 | 6.4 | 0.2 |
| 1 1 4 | 2.4348 | 36.89 | 4 | 81.3 | 2.8 | 28.6 | 4.5 |
| 2 1 −3 | 2.4247 | 37.05 | 4 | 51.6 | 1.1 | 34.6 | 6.4 |
| 0 1 5 | 2.4083 | 37.31 | 4 | 86.6 | 3.1 | 9.3 | 0.5 |
| 2 2 −2 | 2.3694 | 37.94 | 4 | 48.9 | 1.0 | 22.3 | 2.6 |
| 2 0 2 | 2.3505 | 38.26 | 2 | 123.2 | 3.0 | 109.4 | 30.4 |
| 0 4 2 | 2.3234 | 38.72 | 4 | 129.6 | 6.5 | 32.6 | 5.3 |
| 2 2 1 | 2.2903 | 39.31 | 4 | 39.7 | 0.6 | 33.1 | 5.3 |
| 2 1 2 | 2.2885 | 39.34 | 4 | 69.1 | 1.8 | 45.2 | 9.9 |
| 1 3 3 | 2.2502 | 40.04 | 4 | 143.5 | 7.4 | 22.3 | 2.3 |
| 2 2 −3 | 2.2363 | 40.30 | 4 | 142.0 | 7.1 | 133.2 | 82.2 |
| 0 2 5 | 2.2234 | 40.54 | 4 | 158.6 | 8.7 | 147.7 | 100.0 |
| 1 4 1 | 2.2113 | 40.77 | 4 | 69.7 | 1.7 | 96.8 | 42.5 |
| 2 1 −4 | 2.2091 | 40.81 | 4 | 107.6 | 4.0 | 19.1 | 1.6 |
| 1 3 −4 | 2.2052 | 40.89 | 4 | 113.1 | 4.4 | 28.0 | 3.5 |
| 0 4 3 | 2.1430 | 42.13 | 4 | 101.2 | 3.3 | 26.7 | 3.1 |
| 2 3 0 | 2.1165 | 42.69 | 4 | 113.0 | 4.0 | 33.2 | 4.6 |
| 2 0 3 | 2.1121 | 42.78 | 2 | 227.2 | 8.0 | 43.6 | 4.0 |
| 2 3 −2 | 2.0948 | 43.15 | 4 | 99.4 | 3.0 | 37.7 | 5.8 |
| 1 4 2 | 2.0882 | 43.29 | 4 | 83.1 | 2.1 | 40.8 | 6.8 |
| 0 0 6 | 2.0675 | 43.75 | 2 | 9.3 | 0.0 | 50.1 | 5.0 |
| 2 2 −4 | 2.0638 | 43.83 | 4 | 77.5 | 1.8 | 33.1 | 4.4 |
| 1 4 −3 | 2.0622 | 43.87 | 4 | 62.8 | 1.1 | 32.5 | 4.2 |
| 2 0 −5 | 2.0295 | 44.61 | 2 | 260.4 | 9.5 | 43.3 | 3.6 |
| 0 1 6 | 2.0248 | 44.72 | 4 | 136.4 | 5.2 | 36.0 | 5.0 |
| 2 3 −3 | 2.0011 | 45.28 | 4 | 69.6 | 1.3 | 57.3 | 12.4 |
| 2 1 −5 | 1.9892 | 45.57 | 4 | 85.0 | 1.9 | 32.5 | 3.9 |
| 0 5 1 | 1.9790 | 45.81 | 4 | 103.5 | 2.8 | 26.5 | 2.6 |
| 1 3 −5 | 1.9658 | 46.14 | 4 | 26.7 | 0.2 | 28.9 | 3.0 |
| 0 4 4 | 1.9491 | 46.56 | 4 | 258.6 | 17.0 | 69.2 | 17.2 |
| 1 4 3 | 1.9347 | 46.93 | 4 | 54.6 | 0.7 | 28.3 | 2.8 |
| 2 3 2 | 1.9225 | 47.24 | 4 | 56.8 | 0.8 | 53.2 | 9.9 |
| 0 2 6 | 1.9112 | 47.54 | 4 | 77.2 | 1.4 | 27.1 | 2.6 |
| 1 2 −6 | 1.9063 | 47.67 | 4 | 130.8 | 4.1 | 28.8 | 2.9 |
| 1 4 −4 | 1.9059 | 47.68 | 4 | 44.3 | 0.5 | 27.8 | 2.7 |
| 2 0 4 | 1.8888 | 48.14 | 2 | 246.2 | 7.2 | 50.3 | 4.3 |
| 2 4 −1 | 1.8610 | 48.90 | 4 | 325.6 | 24.1 | 113.4 | 42.5 |
| 2 4 0 | 1.8477 | 49.28 | 4 | 169.6 | 6.4 | 29.6 | 2.9 |
| 2 0 −6 | 1.8149 | 50.23 | 2 | 202.0 | 4.4 | 39.6 | 2.5 |
| 2 4 1 | 1.7958 | 50.80 | 4 | 120.1 | 3.0 | 46.1 | 6.6 |
| 1 4 4 | 1.7734 | 51.49 | 4 | 49.1 | 0.5 | 45.3 | 6.2 |
| 2 4 −3 | 1.7695 | 51.61 | 4 | 110.1 | 2.4 | 31.6 | 3.0 |
| 2 2 4 | 1.7674 | 51.68 | 4 | 45.1 | 0.4 | 29.0 | 2.5 |
| 3 1 −3 | 1.7646 | 51.77 | 4 | 110.4 | 2.4 | 37.9 | 4.3 |
| 0 4 5 | 1.7630 | 51.81 | 4 | 223.4 | 10.0 | 59.1 | 10.5 |
| 1 5 −3 | 1.7548 | 52.07 | 4 | 69.8 | 1.0 | 28.1 | 2.4 |
| 1 3 −6 | 1.7543 | 52.09 | 4 | 111.1 | 2.4 | 38.4 | 4.4 |
| 1 4 −5 | 1.7449 | 52.40 | 4 | 51.9 | 0.5 | 34.2 | 3.4 |
| 3 2 −1 | 1.7380 | 52.62 | 4 | 92.7 | 1.7 | 58.8 | 10.1 |
| 3 2 −2 | 1.7289 | 52.91 | 4 | 164.8 | 5.2 | 95.8 | 26.6 |
| 1 2 6 | 1.7170 | 53.31 | 4 | 324.9 | 19.7 | 138.5 | 55.0 |
| 2 4 2 | 1.7144 | 53.40 | 4 | 124.0 | 2.9 | 130.7 | 48.9 |
| 3 2 0 | 1.7136 | 53.43 | 4 | 125.8 | 2.9 | 25.1 | 1.8 |
| 2 2 −6 | 1.7065 | 53.67 | 4 | 58.5 | 0.6 | 38.4 | 4.2 |
| 3 2 −3 | 1.6879 | 54.31 | 4 | 194.9 | 6.8 | 16.7 | 0.8 |
| 2 4 −4 | 1.6802 | 54.57 | 4 | 135.5 | 3.3 | 49.3 | 6.7 |
| 1 2 −7 | 1.6800 | 54.58 | 4 | 259.1 | 11.9 | 68.0 | 12.8 |
| 2 1 5 | 1.6680 | 55.01 | 4 | 134.4 | 3.1 | 30.6 | 2.6 |
| 3 2 1 | 1.6597 | 55.31 | 4 | 260.0 | 11.6 | 65.2 | 11.5 |
| 3 1 2 | 1.6469 | 55.77 | 4 | 123.3 | 2.6 | 15.4 | 0.6 |
| 2 0 −7 | 1.6278 | 56.49 | 2 | 23.8 | 0.0 | 42.8 | 2.4 |
| 3 2 −4 | 1.6211 | 56.74 | 4 | 241.9 | 9.5 | 72.2 | 13.5 |
| 3 3 −1 | 1.6205 | 56.76 | 4 | 38.7 | 0.2 | 30.4 | 2.4 |
| 1 4 5 | 1.6184 | 56.85 | 4 | 80.4 | 1.0 | 40.9 | 4.3 |
| 2 4 3 | 1.6150 | 56.98 | 4 | 213.4 | 7.3 | 67.3 | 11.7 |
| 3 3 −2 | 1.6131 | 57.05 | 4 | 77.4 | 1.0 | 41.1 | 4.4 |
| 0 6 2 | 1.6131 | 57.05 | 4 | 31.7 | 0.2 | 30.7 | 2.4 |
| 2 1 −7 | 1.6067 | 57.30 | 4 | 91.3 | 1.3 | 43.1 | 4.7 |
| 3 3 0 | 1.6006 | 57.53 | 4 | 30.1 | 0.1 | 30.9 | 2.4 |
| 1 6 0 | 1.5977 | 57.65 | 4 | 126.5 | 2.5 | 30.9 | 2.4 |
| 1 6 −1 | 1.5954 | 57.74 | 4 | 130.5 | 2.7 | 42.1 | 4.5 |
| 3 2 2 | 1.5840 | 58.19 | 4 | 127.3 | 2.5 | 30.4 | 2.3 |
| 1 1 7 | 1.5828 | 58.24 | 4 | 76.9 | 0.9 | 36.1 | 3.2 |
| 2 4 −5 | 1.5771 | 58.47 | 4 | 212.3 | 6.8 | 45.3 | 5.1 |
| 1 6 1 | 1.5741 | 58.60 | 4 | 167.8 | 4.2 | 62.1 | 9.5 |
| 1 6 −2 | 1.5674 | 58.87 | 4 | 159.3 | 3.8 | 26.9 | 1.8 |
| 0 3 7 | 1.5655 | 58.95 | 4 | 62.5 | 0.6 | 33.6 | 2.8 |
| 2 5 −3 | 1.5637 | 59.02 | 4 | 31.3 | 0.1 | 39.2 | 3.8 |
| 0 5 5 | 1.5593 | 59.21 | 4 | 40.5 | 0.2 | 32.6 | 2.6 |
| 1 1 −8 | 1.5493 | 59.63 | 4 | 103.9 | 1.6 | 35.6 | 3.1 |
| 1 5 −5 | 1.5466 | 59.74 | 4 | 72.8 | 0.8 | 42.0 | 4.2 |
| 3 2 −5 | 1.5376 | 60.13 | 4 | 26.6 | 0.1 | 42.4 | 4.3 |
| 1 6 2 | 1.5278 | 60.55 | 4 | 253.4 | 9.0 | 94.2 | 20.9 |
| 2 0 6 | 1.5221 | 60.81 | 2 | 61.2 | 0.3 | 48.1 | 2.7 |
| 1 6 −3 | 1.5176 | 61.01 | 4 | 253.1 | 8.8 | 96.0 | 21.4 |
| 2 4 4 | 1.5083 | 61.42 | 4 | 190.4 | 4.9 | 30.7 | 2.2 |
| 3 3 2 | 1.4935 | 62.10 | 4 | 147.4 | 2.9 | 38.0 | 3.3 |
| 1 4 6 | 1.4766 | 62.89 | 4 | 75.1 | 0.7 | 42.0 | 3.9 |
| 2 4 −6 | 1.4699 | 63.21 | 4 | 173.0 | 3.8 | 37.5 | 3.1 |
| 2 0 −8 | 1.4677 | 63.31 | 2 | 185.0 | 2.2 | 170.7 | 32.1 |
| 3 4 −3 | 1.4579 | 63.79 | 4 | 71.5 | 0.6 | 42.2 | 3.9 |
| 2 1 −8 | 1.4522 | 64.07 | 4 | 19.7 | 0.0 | 50.6 | 5.5 |
| 1 6 −4 | 1.4519 | 64.08 | 4 | 73.2 | 0.7 | 140.7 | 42.8 |
| 0 4 7 | 1.4469 | 64.33 | 4 | 95.3 | 1.1 | 44.1 | 4.2 |
| 3 2 −6 | 1.4457 | 64.39 | 4 | 72.8 | 0.6 | 34.4 | 2.5 |
| 0 5 6 | 1.4392 | 64.72 | 4 | 112.6 | 1.5 | 42.9 | 3.9 |
| 1 1 8 | 1.4114 | 66.15 | 4 | 113.7 | 1.5 | 36.0 | 2.7 |
| 2 2 −8 | 1.4085 | 66.31 | 4 | 69.5 | 0.6 | 44.0 | 4.0 |
| 3 2 4 | 1.4023 | 66.64 | 4 | 45.6 | 0.2 | 41.6 | 3.5 |
| 3 1 −7 | 1.3906 | 67.27 | 4 | 102.2 | 1.2 | 48.1 | 4.7 |
| 2 6 −3 | 1.3888 | 67.37 | 4 | 66.1 | 0.5 | 52.0 | 5.4 |
| 4 0 −1 | 1.3870 | 67.47 | 2 | 189.1 | 2.0 | 50.6 | 2.6 |
| 0 6 5 | 1.3857 | 67.54 | 4 | 56.5 | 0.4 | 55.3 | 6.1 |
| 1 7 0 | 1.3852 | 67.57 | 4 | 77.5 | 0.7 | 36.3 | 2.6 |
| 0 0 9 | 1.3783 | 67.96 | 2 | 210.9 | 2.4 | 60.2 | 3.6 |
| 1 6 −5 | 1.3768 | 68.04 | 4 | 129.3 | 1.8 | 50.4 | 5.1 |
| 4 1 −1 | 1.3739 | 68.20 | 4 | 175.2 | 3.3 | 109.1 | 23.6 |
| 1 7 −2 | 1.3653 | 68.69 | 4 | 52.1 | 0.3 | 45.9 | 4.1 |
| 2 1 7 | 1.3650 | 68.71 | 4 | 44.3 | 0.2 | 69.7 | 9.5 |
| 4 1 −3 | 1.3620 | 68.88 | 4 | 38.4 | 0.2 | 41.1 | 3.3 |
| 3 5 −2 | 1.3564 | 69.21 | 4 | 75.8 | 0.6 | 41.9 | 3.4 |
| 1 4 7 | 1.3503 | 69.56 | 4 | 75.3 | 0.6 | 37.3 | 2.7 |

### Limits

As a test, six supercells were drawn from the harmonic phonons' own distribution of displacements, with zero-point motion. This is the rms force that the harmonic constants miss in them, as a share of the whole, at the first of 100, 300 and 600 K where it passes 40%. The test's supercell is smaller than the phonons', and has harmonic constants of its own. A large share need not shift an element's mean frequency much.

| T (K) | All atoms of S29 | O | F | Mg | Sn |
| --- | --- | --- | --- | --- | --- |
| 600 | 39% | 30% | 39% | 40% | 39% |

Texture, absorption, anomalous scattering and diffuse scattering are left out. For Mg in S29 40% of the rms force isn't harmonic at 600 K, so that element's motion is rough from there. No separate long-range electric term is added to the phonons, so the splitting of longitudinal from transverse optical modes is missing at Γ and rough near it.

## Optical properties of Mg5Sn4O2F14 in polymorph S29

It is one ordered structure, in space group P21.

#### Set-up

The cell has 50 atoms, and these vectors in Å, which fix the axes x, y and z and all fractional coordinates: a₁ = (5.5288, 0.0000, -0.0020); a₂ = (0.0000, 9.9679, 0.0000); a₃ = (-2.2750, 0.0000, 12.3348). The ground state is that of r²SCAN+rVV10 in VASP, at 600 eV on a 3×2×2 mesh, with 352 valence electrons.

```
       N       E                     dE             d eps       ncg     rms          rms(c)
DAV:   1    -0.490216481064E+03   -0.49022E+03   -0.89410E+00  6224   0.263E+01    0.174E+00
DAV:   2    -0.490331153838E+03   -0.11467E+00   -0.12265E+00  6792   0.877E+00    0.119E+00
DAV:   3    -0.490347263835E+03   -0.16110E-01   -0.17004E-01  6976   0.282E+00    0.626E-01
DAV:   4    -0.490355409521E+03   -0.81457E-02   -0.33251E-02  6872   0.127E+00    0.399E-01
DAV:   5    -0.490355002446E+03    0.40707E-03   -0.10691E-02  7088   0.964E-01    0.968E-02
DAV:   6    -0.490354797970E+03    0.20448E-03   -0.17886E-03  6504   0.389E-01    0.614E-02
DAV:   7    -0.490354565139E+03    0.23283E-03   -0.73069E-04  6376   0.254E-01    0.410E-02
DAV:   8    -0.490354379823E+03    0.18532E-03   -0.11669E-04  4272   0.160E-01    0.154E-02
DAV:   9    -0.490354246477E+03    0.13335E-03   -0.17998E-04  4672   0.105E-01    0.128E-02
DAV:  10    -0.490354222942E+03    0.23536E-04   -0.38687E-05  3224   0.857E-02    0.455E-03
DAV:  11    -0.490354236414E+03   -0.13472E-04   -0.16220E-05  2600   0.611E-02
   1 F= -.49035424E+03 E0= -.49035424E+03  d E =-.352509E-18
```

Its density was then held while many empty bands were found on other meshes. ε₂ is the sum of the squared dipoles of all the vertical transitions at each energy, integrated by tetrahedra, and ε₁ follows from it by the Kramers–Kronig relation. This treats electrons and holes as independent, so it has no excitons, no local fields and no transitions that need a phonon. These are the optical run's main settings.

```
ENCUT = 600
NBANDS = 373
ISMEAR = -5
SIGMA = 0.03
METAGGA = R2SCAN
LUSE_VDW = True
BPARAM = 11.95
CPARAM = 0.0093
ICHARG = 11
LOPTICS = True
OMEGAMAX = 120
NEDOS = 12001
CSHIFT = 1e-06
```

#### Convergence

On the 4×2×2 mesh VASP's real part begins with the static tensor:

```
  frequency dependent      REAL DIELECTRIC FUNCTION (independent particle, no local field effects) density-density
     E(ev)        X           Y           Z          XY          YZ          ZX
    0.000000    3.212378    3.025861    3.040033    0.000000    0.000000    0.028462
```

On the 5×3×3 mesh VASP's real part begins with the static tensor:

```
  frequency dependent      REAL DIELECTRIC FUNCTION (independent particle, no local field effects) density-density
     E(ev)        X           Y           Z          XY          YZ          ZX
    0.000000    3.246639    3.065266    3.073760    0.000000    0.000000    0.029360
```

| Mesh | Distinct points | Bands | Complete to (eV) | Least direct gap (eV) | ε₁(0) along x | Along y | Along z | Mean |
| --- | --- | --- | --- | --- | --- | --- | --- | --- |
| 4×2×2 | 12 | 384 | 25.87 | 3.142 | 3.212 | 3.026 | 3.040 | 3.093 |
| 5×3×3 | 16 | 384 | 25.9 | 3.142 | 3.247 | 3.065 | 3.074 | 3.129 |

A run is complete up to its top band's lowest level, measured from the valence top. VASP rounds the number of bands up to suit its processors, so two meshes can have unlike numbers. The finer mesh is the one used from here on. As a check, the static limit was also summed directly from the dipoles at the mesh's points, as ε = 1 + (8π e²/V) Σ w r²/ΔE, where r² is the squared dipole as a mean over x, y and z, with e² = 14.400 eV Å, V = 679.74 Å³ and w each point's weight with its spins. That gives 3.098, against 3.129 from VASP. Up to 23 eV, where both runs are complete, this sum is 2.986 on the coarser mesh and 2.986 on the finer. The table shows how this sum and the oscillator strengths build up with the transitions' energy.

| Up to (eV) | ε₁(0) so far | Electrons' worth of strength |
| --- | --- | --- |
| 4 | 1.139 | 0.94 |
| 5 | 1.495 | 4.51 |
| 6 | 1.768 | 8.61 |
| 7 | 2.002 | 13.49 |
| 8 | 2.194 | 18.74 |
| 9 | 2.311 | 22.89 |
| 10 | 2.414 | 27.44 |
| 11 | 2.495 | 31.85 |
| 12 | 2.556 | 35.79 |
| 14 | 2.650 | 43.66 |
| 16 | 2.745 | 54.15 |
| 18 | 2.827 | 65.79 |
| 20 | 2.906 | 79.94 |
| 22 | 2.965 | 92.61 |
| 24 | 3.003 | 102.57 |
| 26 | 3.034 | 111.97 |
| 28 | 3.058 | 120.52 |
| 30 | 3.071 | 125.93 |
| all | 3.098 | 146.19 |

A complete set of bands would give about the cell's 352 electrons, so 206 are missing, all in transitions above 25.9 eV. One electron's strength at the energy ΔE adds (4π e² ħ²/mV)/ΔE² = 2.03 eV²/ΔE² to the static permittivity. So the permittivity here is too low, by at most 206 × 2.03/25.9² = 0.62, and by less as far as those transitions lie higher.

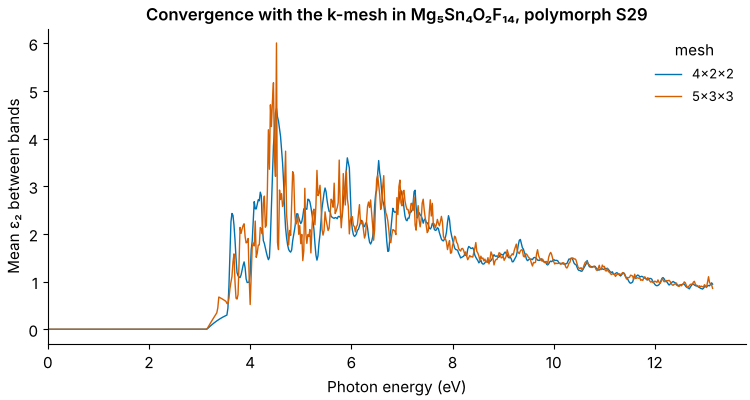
The mean ε₂ of transitions between bands on each k-mesh, as calculated, with no shift and no further smoothing.

#### The gap

The band edges were sought on the finer mesh and in a further run at the held density, at Γ and at the band edges' own points. These are VASP's levels in eV round the gap, where the edges and the least direct gap lie.

```
 k-point     2 :       0.0000    0.0000    0.5000
  band No.  band energies     occupation
    175       1.9628      2.00000
    176       2.4047      2.00000
    177       5.5503      0.00000
    178       5.9581      0.00000
 k-point     1 :       0.0000    0.0000    0.0000
  band No.  band energies     occupation
    175       1.9616      2.00000
    176       2.3970      2.00000
    177       5.5394      0.00000
    178       5.9550      0.00000
```

So r²SCAN+rVV10 has the valence top at (0, 0, 0.5) and the conduction bottom at Γ, and its gap is 5.5394 − 2.4047 = 3.135 eV. The least direct gap is 3.142 eV, at Γ.

A semilocal functional tends to make gaps too narrow, so the levels were calculated again in the hybrid HSE06. A gap needs fewer k-points than a spectrum does. It was run at 500 eV on a 3×2×1 mesh, with the band edges' own points added at no weight where the mesh lacks them. r²SCAN was run first with the same settings and no rVV10, to give the starting orbitals and a gap to compare with.

```
 k-point     5 :       0.0000    0.0000    0.5000
  band No.  band energies     occupation
    175       1.9846      2.00000
    176       2.4252      2.00000
    177       5.6030      0.00000
    178       6.0124      0.00000
 k-point     1 :       0.0000    0.0000    0.0000
  band No.  band energies     occupation
    175       1.9832      2.00000
    176       2.4178      2.00000
    177       5.5930      0.00000
    178       6.0089      0.00000
```

Its gap is 5.5930 − 2.4252 = 3.168 eV, and its least direct gap among these few points 3.175 eV. The hybrid then took these settings and cycles.

```
ENCUT = 500
NBANDS = 192
GGA = PE
LHFCALC = True
HFSCREEN = 0.20787
PRECFOCK = Fast
```

```
       N       E                     dE             d eps       ncg     rms          rms(c)
DAV:   1    -0.316344647177E+03   -0.31634E+03   -0.82603E+00  2800   0.117E+01    0.112E+00
DAV:   2    -0.316452639648E+03   -0.10799E+00   -0.64438E-01  3712   0.658E+00    0.105E+00
DAV:   3    -0.316464446892E+03   -0.11807E-01   -0.30260E-02  3168   0.945E-01    0.837E-01
DAV:   4    -0.316469002308E+03   -0.45554E-02   -0.36499E-03  1840   0.628E-01    0.632E-01
DAV:   5    -0.316471407189E+03   -0.24049E-02   -0.11519E-03  1296   0.457E-01    0.478E-01
DAV:   6    -0.316472746845E+03   -0.13397E-02   -0.16755E-03  1344   0.493E-01    0.359E-01
DAV:   7    -0.316473601389E+03   -0.85454E-03   -0.16994E-03  1424   0.445E-01    0.270E-01
DAV:   8    -0.316474090337E+03   -0.48895E-03   -0.67705E-04  1200   0.451E-01
   1 F= -.31647409E+03 E0= -.31647409E+03  d E =-.102968E-20
```

These are its levels at every point that was run.

```
 k-point     1 :       0.0000    0.0000    0.0000
  band No.  band energies     occupation
    175       1.5862      2.00000
    176       2.0885      2.00000
    177       5.7754      0.00000
    178       6.2022      0.00000
 k-point     2 :       0.3333    0.0000    0.0000
  band No.  band energies     occupation
    175       1.6043      2.00000
    176       1.6801      2.00000
    177       6.1004      0.00000
    178       6.1532      0.00000
 k-point     3 :       0.0000    0.5000    0.0000
  band No.  band energies     occupation
    175       1.8942      2.00000
    176       1.8942      2.00000
    177       6.0916      0.00000
    178       6.0916      0.00000
 k-point     4 :       0.3333    0.5000    0.0000
  band No.  band energies     occupation
    175       1.6569      2.00000
    176       1.6569      2.00000
    177       6.0497      0.00000
    178       6.0497      0.00000
 k-point     5 :       0.0000    0.0000    0.5000
  band No.  band energies     occupation
    175       1.5880      2.00000
    176       2.0957      2.00000
    177       5.7821      0.00000
    178       6.2074      0.00000
```

The valence top lies at (0, 0, 0.5) and the conduction bottom at Γ, so the gap is 5.7754 − 2.0957 = 3.680 eV. Among these points the least direct gap is 3.686 eV, at (0, 0, 0.5). At the same settings the hybrid thus changes the gap by +0.512 eV. Those settings, with no rVV10, a lower cutoff and fewer points, take the gap from r²SCAN+rVV10's 3.135 to 3.168 eV, which no error bar here covers. Against the gap of the spectrum's own bands, HSE06's lies 3.6797 − 3.1347 = 0.5450 eV higher. Moving all their empty levels up by that puts their least direct gap at 3.142 + 0.545 = 3.69 eV.

For an error bar both were run again on a 2×1×1 mesh. First r²SCAN, then HSE06:

```
 k-point     3 :       0.0000    0.0000    0.5000
  band No.  band energies     occupation
    175       1.9841      2.00000
    176       2.4238      2.00000
    177       5.6022      0.00000
    178       6.0116      0.00000
 k-point     1 :       0.0000    0.0000    0.0000
  band No.  band energies     occupation
    175       1.9827      2.00000
    176       2.4164      2.00000
    177       5.5922      0.00000
    178       6.0080      0.00000
```

```
 k-point     3 :       0.0000    0.0000    0.5000
  band No.  band energies     occupation
    175       1.5822      2.00000
    176       2.0848      2.00000
    177       5.7867      0.00000
    178       6.2113      0.00000
 k-point     1 :       0.0000    0.0000    0.0000
  band No.  band energies     occupation
    175       1.5834      2.00000
    176       2.0806      2.00000
    177       5.7803      0.00000
    178       6.2064      0.00000
```

Here the gaps are 5.5922 − 2.4238 = 3.168 eV and 5.7803 − 2.0848 = 3.696 eV, so the hybrid's change is +0.527 eV. HSE06's gaps on the two meshes differ by |3.6797 − 3.6955| = 0.0158 eV.

Heavy atoms' orbitals make up part of the band edges, so r²SCAN was also run with spinors and spin–orbit coupling, self-consistently on a 2×2×1 mesh with the band edges' own points added. These are the edges without the coupling, and then with it, where each level holds one electron.

```
 k-point     5 :       0.0000    0.0000    0.5000
  band No.  band energies     occupation
    175       1.9851      2.00000
    176       2.4244      2.00000
    177       5.6029      0.00000
    178       6.0125      0.00000
 k-point     1 :       0.0000    0.0000    0.0000
  band No.  band energies     occupation
    175       1.9837      2.00000
    176       2.4170      2.00000
    177       5.5929      0.00000
    178       6.0090      0.00000
```

```
 k-point     5 :       0.0000    0.0000    0.5000
  band No.  band energies     occupation
    349       1.9794      1.00000
    350       1.9794      1.00000
    351       2.4180      1.00000
    352       2.4180      1.00000
    353       5.5852      0.00000
    354       5.5852      0.00000
    355       5.9881      0.00000
    356       5.9881      0.00000
 k-point     1 :       0.0000    0.0000    0.0000
  band No.  band energies     occupation
    349       1.9778      1.00000
    350       1.9778      1.00000
    351       2.4106      1.00000
    352       2.4106      1.00000
    353       5.5756      0.00000
    354       5.5756      0.00000
    355       5.9846      0.00000
    356       5.9846      0.00000
```

The gap goes from 5.5929 − 2.4244 = 3.169 eV to 5.5756 − 2.4180 = 3.158 eV, a change of -0.011 eV. Added to HSE06's gap, that gives 3.67 eV. The spectrum below leaves the coupling out.

#### Which transitions are allowed

A transition's oscillator strength along an axis is f = ΔE |r|² / (ħ²/2m), with r the dipole between its two states, read from VASP's file WAVEDER. It is added up over degenerate levels, for one spin. ħ²/2m is 3.810 eV Å². Here and below, physical constants are CODATA's. V1 is the highest filled band and C1 the lowest empty one. Here a transition counts as allowed if f reaches 0.05 along some axis, as forbidden if it stays under 0.001, and as weak in between. These are the lowest at the points of the further run, among those from at most the 11 highest filled bands to at most the 7 lowest empty ones, with r²SCAN+rVV10's own energies.

At Γ:

| ΔE (eV) | From | To | r² along x, y, z (Å²) | f along x | f along y | f along z | Kind |
| --- | --- | --- | --- | --- | --- | --- | --- |
| 3.142 | V1 (Sn s 36%, O p 26%, Sn p 21% and F p 14%) | C1 (Sn p 60% and F p 17%) | 1.0285, 0.0000, 0.0563 | 0.8483 | 0.0000 | 0.0464 | allowed |
| 3.558 | V1 (Sn s 36%, O p 26%, Sn p 21% and F p 14%) | C2 (Sn p 64% and F p 14%) | 1.0282, 0.0000, 0.1071 | 0.9602 | 0.0000 | 0.1000 | allowed |
| 3.578 | V2 (Sn s 35%, O p 28%, Sn p 17% and F p 16%) | C1 (Sn p 60% and F p 17%) | 0.0000, 0.0548, 0.0000 | 0.0000 | 0.0514 | 0.0000 | allowed |
| 3.810 | V1 (Sn s 36%, O p 26%, Sn p 21% and F p 14%) | C3 (Sn p 55%, F p 14% and Sn s 10%) | 0.0000, 0.1325, 0.0000 | 0.0000 | 0.1325 | 0.0000 | allowed |
| 3.823 | V3 (O p 31%, Sn s 25%, F p 23% and Sn p 17%) | C1 (Sn p 60% and F p 17%) | 0.0001, 0.0000, 0.2119 | 0.0001 | 0.0000 | 0.2126 | allowed |
| 3.993 | V2 (Sn s 35%, O p 28%, Sn p 17% and F p 16%) | C2 (Sn p 64% and F p 14%) | 0.0000, 0.0994, 0.0000 | 0.0000 | 0.1042 | 0.0000 | allowed |
| 4.025 | V4 (O p 29%, Sn s 27%, F p 23% and Sn p 18%) | C1 (Sn p 60% and F p 17%) | 0.0000, 0.1339, 0.0000 | 0.0000 | 0.1415 | 0.0000 | allowed |
| 4.238 | V5 (Sn s 32%, F p 25%, O p 22% and Sn p 18%) | C1 (Sn p 60% and F p 17%) | 0.1378, 0.0000, 0.3361 | 0.1532 | 0.0000 | 0.3739 | allowed |
| 4.239 | V3 (O p 31%, Sn s 25%, F p 23% and Sn p 17%) | C2 (Sn p 64% and F p 14%) | 0.0321, 0.0000, 0.0608 | 0.0357 | 0.0000 | 0.0677 | allowed |
| 4.245 | V2 (Sn s 35%, O p 28%, Sn p 17% and F p 16%) | C3 (Sn p 55%, F p 14% and Sn s 10%) | 0.2555, 0.0000, 0.1439 | 0.2848 | 0.0000 | 0.1604 | allowed |
| 4.261 | V1 (Sn s 36%, O p 26%, Sn p 21% and F p 14%) | C4 (Sn p 61% and F p 12%) | 0.0000, 0.0000, 0.0727 | 0.0001 | 0.0000 | 0.0813 | allowed |
| 4.345 | V1 (Sn s 36%, O p 26%, Sn p 21% and F p 14%) | C5 (Sn p 56% and F p 14%) | 0.0000, 0.0589, 0.0000 | 0.0000 | 0.0672 | 0.0000 | allowed |

At (0, 0, 0.5):

| ΔE (eV) | From | To | r² along x, y, z (Å²) | f along x | f along y | f along z | Kind |
| --- | --- | --- | --- | --- | --- | --- | --- |
| 3.146 | V1 (Sn s 36%, O p 26%, Sn p 21% and F p 14%) | C1 (Sn p 60% and F p 18%) | 1.1194, 0.0000, 0.0705 | 0.9242 | 0.0000 | 0.0582 | allowed |
| 3.553 | V1 (Sn s 36%, O p 26%, Sn p 21% and F p 14%) | C2 (Sn p 65% and F p 14%) | 0.9417, 0.0000, 0.0900 | 0.8783 | 0.0000 | 0.0839 | allowed |
| 3.587 | V2 (Sn s 35%, O p 27%, F p 17% and Sn p 17%) | C1 (Sn p 60% and F p 18%) | 0.0000, 0.0387, 0.0000 | 0.0000 | 0.0365 | 0.0000 | weak |
| 3.802 | V1 (Sn s 36%, O p 26%, Sn p 21% and F p 14%) | C3 (Sn p 55%, F p 15% and Sn s 10%) | 0.0000, 0.1521, 0.0000 | 0.0000 | 0.1518 | 0.0000 | allowed |
| 3.806 | V3 (O p 31%, Sn s 26%, F p 23% and Sn p 17%) | C1 (Sn p 60% and F p 18%) | 0.0010, 0.0000, 0.2702 | 0.0010 | 0.0000 | 0.2699 | allowed |
| 3.995 | V2 (Sn s 35%, O p 27%, F p 17% and Sn p 17%) | C2 (Sn p 65% and F p 14%) | 0.0000, 0.1069, 0.0000 | 0.0000 | 0.1121 | 0.0000 | allowed |
| 4.019 | V1 (Sn s 36%, O p 26%, Sn p 21% and F p 14%) | C4 (Sn p 55% and F s 10%) | 0.0141, 0.0000, 0.1539 | 0.0149 | 0.0000 | 0.1623 | allowed |
| 4.037 | V4 (O p 29%, Sn s 27%, F p 23% and Sn p 18%) | C1 (Sn p 60% and F p 18%) | 0.0000, 0.1237, 0.0000 | 0.0000 | 0.1311 | 0.0000 | allowed |
| 4.213 | V3 (O p 31%, Sn s 26%, F p 23% and Sn p 17%) | C2 (Sn p 65% and F p 14%) | 0.0124, 0.0000, 0.0352 | 0.0137 | 0.0000 | 0.0390 | weak |
| 4.244 | V2 (Sn s 35%, O p 27%, F p 17% and Sn p 17%) | C3 (Sn p 55%, F p 15% and Sn s 10%) | 0.2595, 0.0000, 0.2413 | 0.2891 | 0.0000 | 0.2688 | allowed |
| 4.268 | V5 (Sn s 33%, F p 24%, O p 22% and Sn p 18%) | C1 (Sn p 60% and F p 18%) | 0.1440, 0.0000, 0.2936 | 0.1613 | 0.0000 | 0.3289 | allowed |
| 4.399 | V6 (O p 35%, Sn s 25%, F p 20% and Sn p 16%) | C1 (Sn p 60% and F p 18%) | 0.0000, 0.0137, 0.0000 | 0.0000 | 0.0158 | 0.0000 | weak |

The lowest transition, at Γ, goes from Sn s 36%, O p 26%, Sn p 21% and F p 14% to Sn p 60% and F p 17%. It is allowed, with f = 0.848 along x.

#### The spectrum

These are rows of VASP's imaginary part, every 0.1 eV and then every 0.5, on the 5×3×3 mesh, from just under the gap, before any shift.

```
  frequency dependent IMAGINARY DIELECTRIC FUNCTION (independent particle, no local field effects) density-density
     E(ev)      X         Y         Z        XY        YZ        ZX
    2.900000    0.000000    0.000000    0.000000    0.000000    0.000000    0.000000
    3.000000    0.000000    0.000000    0.000000    0.000000    0.000000    0.000000
    3.100000    0.000000    0.000000    0.000000    0.000000    0.000000    0.000000
    3.200000    0.286254    0.006583    0.016764    0.000000    0.000000    0.068089
    3.300000    0.767368    0.020369    0.045168    0.000000    0.000000    0.182475
    3.400000    1.811136    0.075384    0.108302    0.000000    0.000000    0.428308
    3.500000    1.592761    0.126584    0.083813    0.000000    0.000000    0.343692
    3.600000    1.849009    0.490695    0.217713    0.000000    0.000000   -0.028191
    3.700000    1.736234    0.751031    0.338884    0.000000    0.000000    0.427503
    3.800000    3.768540    1.462263    1.286974    0.000000    0.000000   -0.293151
    3.900000    2.958329    0.967856    1.845231    0.000000    0.000000    0.462633
    4.000000    0.342637    0.659261    0.646767    0.000000    0.000000   -0.103644
    4.100000    3.608453    2.079802    2.954237    0.000000    0.000000    0.649866
    4.200000    2.179994    1.214594    2.082022    0.000000    0.000000    0.886603
    4.300000    1.404613    2.055004    2.793248    0.000000    0.000000   -0.551237
    4.400000    7.239368    3.365828    6.347817    0.000000    0.000000   -1.938760
    4.500000    3.240410    4.606599    1.725404    0.000000    0.000000    0.092707
    4.600000    3.622786    1.677499    2.207443    0.000000    0.000000   -0.360749
    4.700000    4.696479    2.704846    4.876629    0.000000    0.000000   -0.332662
    4.800000    2.239823    1.247338    2.043060    0.000000    0.000000    0.403474
    4.900000    3.428190    2.008334    1.580609    0.000000    0.000000   -0.240874
    5.000000    1.905869    1.752923    1.730050    0.000000    0.000000   -0.583653
    5.100000    1.806245    3.025589    1.613301    0.000000    0.000000   -0.437377
    5.200000    1.345289    1.944197    1.403398    0.000000    0.000000   -0.047409
    5.300000    3.257195    3.011936    1.538675    0.000000    0.000000    0.745640
    5.400000    3.061332    2.517571    1.552025    0.000000    0.000000   -0.208780
    5.500000    2.507919    2.952099    1.436001    0.000000    0.000000   -0.196238
    5.600000    2.158934    2.436489    2.173357    0.000000    0.000000   -0.797056
    5.700000    2.989741    2.711102    1.451822    0.000000    0.000000   -0.407760
    5.800000    2.162145    2.393627    1.507695    0.000000    0.000000   -0.407636
    5.900000    4.580493    3.687450    3.507763    0.000000    0.000000    0.623329
    6.000000    1.967489    2.181547    2.925802    0.000000    0.000000    0.440438
    6.100000    1.543502    2.999814    2.441179    0.000000    0.000000    0.024104
    6.200000    1.565591    2.379538    2.931972    0.000000    0.000000   -0.446968
    6.300000    1.530923    1.792043    3.324946    0.000000    0.000000   -0.022030
    6.400000    1.878298    1.940546    3.840282    0.000000    0.000000    0.737145
    6.500000    2.163948    1.877686    5.018224    0.000000    0.000000    0.475200
    6.600000    1.954345    2.346960    3.504041    0.000000    0.000000    0.816476
    6.700000    2.219033    2.057047    2.959088    0.000000    0.000000   -0.142336
    6.800000    1.737592    2.297344    1.981898    0.000000    0.000000    0.548495
    6.900000    3.285332    4.847551    2.444100    0.000000    0.000000    0.111198
    7.000000    1.733149    2.568339    2.943848    0.000000    0.000000   -0.063469
    7.100000    1.769161    2.431970    2.755911    0.000000    0.000000    0.173235
    7.200000    2.466329    2.570905    2.913306    0.000000    0.000000   -0.183775
    7.300000    1.919225    1.990230    2.833443    0.000000    0.000000    0.083284
    7.400000    2.472206    2.835704    2.706008    0.000000    0.000000    0.278966
    7.500000    1.573345    2.524108    1.851685    0.000000    0.000000    0.013753
    7.600000    1.906474    3.121485    2.430756    0.000000    0.000000    0.365723
    7.700000    2.629470    2.348208    2.095344    0.000000    0.000000    0.464344
    7.800000    1.649877    2.627370    2.351284    0.000000    0.000000    0.019514
    7.900000    1.482264    1.873846    1.603929    0.000000    0.000000    0.244290
    8.000000    1.531950    2.015222    2.157782    0.000000    0.000000    0.150624
    8.100000    1.985642    1.875896    1.542314    0.000000    0.000000    0.375411
    8.200000    1.870922    1.604444    1.686203    0.000000    0.000000    0.167165
    8.300000    1.440493    1.434476    1.452587    0.000000    0.000000    0.071920
    8.400000    1.439080    1.241363    1.559017    0.000000    0.000000    0.093006
    8.500000    1.522034    1.623599    1.500971    0.000000    0.000000    0.012239
    8.600000    1.374045    1.751297    1.353787    0.000000    0.000000   -0.061595
    8.700000    1.382888    2.041045    1.402954    0.000000    0.000000    0.095289
    8.800000    1.600568    1.583919    1.328095    0.000000    0.000000    0.131539
    8.900000    1.526376    1.707484    1.324877    0.000000    0.000000   -0.017779
    9.000000    1.539177    1.770412    1.389223    0.000000    0.000000   -0.112421
    9.100000    1.625219    1.704878    1.335799    0.000000    0.000000   -0.106320
    9.200000    1.579078    1.625139    1.456050    0.000000    0.000000    0.101134
    9.300000    1.603192    1.716685    1.554295    0.000000    0.000000    0.172517
    9.400000    1.360590    1.525842    1.624259    0.000000    0.000000    0.137598
    9.500000    1.250531    1.601148    1.556996    0.000000    0.000000    0.051019
    9.600000    1.397648    1.513749    1.411261    0.000000    0.000000    0.059378
    9.700000    1.410895    1.767490    1.404491    0.000000    0.000000   -0.057189
    9.800000    1.393660    1.422915    1.418916    0.000000    0.000000    0.087867
    9.900000    1.509804    1.459050    1.510746    0.000000    0.000000    0.019811
   10.000000    1.354399    1.448994    1.483930    0.000000    0.000000    0.166397
   10.100000    1.251406    1.499298    1.415153    0.000000    0.000000    0.119864
   10.200000    1.240864    1.634522    1.288108    0.000000    0.000000    0.215099
   10.300000    1.330944    1.533790    1.318436    0.000000    0.000000    0.142167
   10.400000    1.503129    1.526699    1.335375    0.000000    0.000000    0.162594
   10.500000    1.218302    1.437616    1.209933    0.000000    0.000000    0.047194
   10.600000    1.464724    1.398780    1.186964    0.000000    0.000000    0.099242
   10.700000    1.504060    1.353538    1.281496    0.000000    0.000000    0.006011
   10.800000    1.306152    1.456983    1.211525    0.000000    0.000000   -0.025623
   10.900000    1.457950    1.473374    1.261820    0.000000    0.000000    0.011976
   11.000000    1.231908    1.518407    1.186460    0.000000    0.000000   -0.081564
   11.100000    1.216193    1.259199    1.097572    0.000000    0.000000   -0.035634
   11.200000    1.171202    1.235535    1.040110    0.000000    0.000000    0.018517
   11.300000    1.216318    1.093573    1.141403    0.000000    0.000000   -0.046829
   11.400000    1.217797    1.100146    1.000306    0.000000    0.000000   -0.025091
   11.500000    1.160898    1.114260    1.030198    0.000000    0.000000   -0.024325
   11.600000    1.265313    1.424269    1.051640    0.000000    0.000000    0.062507
   11.700000    1.196263    1.161892    0.976963    0.000000    0.000000   -0.057727
   11.800000    1.272387    1.045708    0.996121    0.000000    0.000000   -0.082268
   11.900000    1.094845    0.960515    0.891322    0.000000    0.000000   -0.070273
   12.000000    0.999375    1.036631    0.959819    0.000000    0.000000   -0.063201
   12.100000    0.970371    0.961876    0.890928    0.000000    0.000000   -0.037294
   12.200000    1.008715    1.034633    0.936527    0.000000    0.000000   -0.058214
   12.300000    0.935693    1.093500    0.947653    0.000000    0.000000   -0.032878
   12.400000    0.966385    0.963915    0.867237    0.000000    0.000000    0.003681
   12.500000    0.993192    0.958884    0.855609    0.000000    0.000000   -0.061773
   12.600000    1.111439    0.977431    0.893546    0.000000    0.000000   -0.138819
   12.700000    1.021933    0.938967    0.880591    0.000000    0.000000   -0.115055
   12.800000    0.943985    0.903757    0.956504    0.000000    0.000000   -0.113424
   12.900000    0.908251    0.835419    0.885691    0.000000    0.000000   -0.081013
   13.000000    0.927378    0.907433    0.894372    0.000000    0.000000   -0.089337
   13.100000    0.931479    0.945443    0.963799    0.000000    0.000000   -0.099487
   13.500000    0.845603    0.912957    1.026810    0.000000    0.000000   -0.067715
   14.000000    1.072409    1.012196    1.057514    0.000000    0.000000   -0.069640
   14.500000    1.106838    1.173462    1.258498    0.000000    0.000000   -0.009283
   15.000000    1.154421    1.085707    1.198788    0.000000    0.000000   -0.009312
   15.500000    1.162914    1.089363    1.196291    0.000000    0.000000   -0.053062
   16.000000    1.034710    1.038464    1.194712    0.000000    0.000000   -0.017860
   16.500000    1.087696    1.080683    1.075390    0.000000    0.000000    0.077822
   17.000000    1.149848    1.057347    1.002870    0.000000    0.000000    0.020114
   17.500000    1.104215    1.117575    1.079791    0.000000    0.000000   -0.007651
   18.000000    1.122717    1.199437    1.231614    0.000000    0.000000   -0.030756
   18.500000    1.284259    1.152935    1.265570    0.000000    0.000000   -0.018825
   19.000000    1.326490    1.129164    1.247068    0.000000    0.000000    0.043284
   19.500000    1.234144    1.142827    1.193771    0.000000    0.000000    0.082731
   20.000000    1.167071    1.051023    1.155260    0.000000    0.000000    0.022511
   20.500000    1.177813    1.068045    0.980646    0.000000    0.000000   -0.032625
   21.000000    0.962286    0.929998    0.983723    0.000000    0.000000   -0.017230
   21.500000    0.846231    0.851661    0.867115    0.000000    0.000000    0.000739
   22.000000    0.799486    0.821690    0.812561    0.000000    0.000000    0.007125
   22.500000    0.719558    0.750400    0.739194    0.000000    0.000000    0.001243
   23.000000    0.660110    0.714985    0.731106    0.000000    0.000000    0.005291
   23.500000    0.572497    0.658153    0.655371    0.000000    0.000000    0.000555
   24.000000    0.569169    0.612578    0.634628    0.000000    0.000000    0.005331
```

Every transition under 30 eV was moved up by the 0.545 eV that brings the gap to HSE06's, with its dipole kept, and ε₁ was found again. That takes the mean static permittivity from 3.13 to 2.98, with principal values from 2.93 to 3.08.

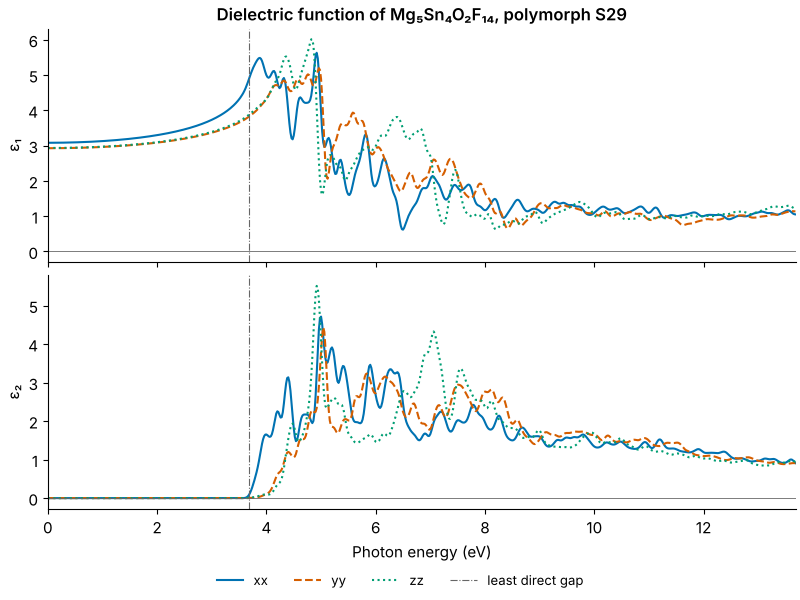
The real (top) and imaginary (bottom) diagonal parts of the dielectric tensor from independent transitions in r²SCAN+rVV10, moved up by 0.55 eV to HSE06's gap, smoothed by 0.05 eV.

The table gives the tensor that results, in the axes above, each value as a mean over 0.02 eV. The complex index is n + ik = √ε, the absorption coefficient is α = 4πk/λ, and the reflectance face on is |(√ε − 1)/(√ε + 1)|². In the table n, k and α are those of the mean of the tensor's diagonal, and R is the mean over its three principal polarisations.

| Energy (eV) | ε₁ xx | ε₁ yy | ε₁ zz | ε₁ xz | ε₂ xx | ε₂ yy | ε₂ zz | ε₂ xz | n | k | α (1/µm) | R (%) |
| --- | --- | --- | --- | --- | --- | --- | --- | --- | --- | --- | --- | --- |
| 0.0 | 3.08 | 2.93 | 2.93 | 0.03 | 0.00 | 0.00 | 0.00 | 0.00 | 1.726 | 0.000 | 0.00 | 7.1 |
| 0.5 | 3.09 | 2.93 | 2.94 | 0.03 | 0.00 | 0.00 | 0.00 | 0.00 | 1.729 | 0.000 | 0.00 | 7.1 |
| 1.0 | 3.13 | 2.96 | 2.97 | 0.03 | 0.00 | 0.00 | 0.00 | 0.00 | 1.738 | 0.000 | 0.00 | 7.3 |
| 1.5 | 3.19 | 3.01 | 3.02 | 0.03 | 0.00 | 0.00 | 0.00 | 0.00 | 1.753 | 0.000 | 0.00 | 7.5 |
| 2.0 | 3.30 | 3.08 | 3.10 | 0.03 | 0.00 | 0.00 | 0.00 | 0.00 | 1.777 | 0.000 | 0.00 | 7.8 |
| 2.5 | 3.46 | 3.20 | 3.21 | 0.04 | 0.00 | 0.00 | 0.00 | 0.00 | 1.813 | 0.000 | 0.00 | 8.4 |
| 2.7 | 3.55 | 3.25 | 3.27 | 0.04 | 0.00 | 0.00 | 0.00 | 0.00 | 1.833 | 0.000 | 0.00 | 8.6 |
| 2.8 | 3.60 | 3.29 | 3.31 | 0.04 | 0.00 | 0.00 | 0.00 | 0.00 | 1.844 | 0.000 | 0.00 | 8.8 |
| 2.9 | 3.66 | 3.32 | 3.35 | 0.05 | 0.00 | 0.00 | 0.00 | 0.00 | 1.856 | 0.000 | 0.00 | 9.0 |
| 3.0 | 3.73 | 3.36 | 3.39 | 0.05 | 0.00 | 0.00 | 0.00 | 0.00 | 1.869 | 0.000 | 0.00 | 9.2 |
| 3.1 | 3.81 | 3.41 | 3.43 | 0.05 | 0.00 | 0.00 | 0.00 | 0.00 | 1.884 | 0.000 | 0.00 | 9.4 |
| 3.2 | 3.90 | 3.46 | 3.49 | 0.06 | 0.00 | 0.00 | 0.00 | 0.00 | 1.901 | 0.000 | 0.00 | 9.6 |
| 3.3 | 4.00 | 3.51 | 3.55 | 0.06 | 0.00 | 0.00 | 0.00 | 0.00 | 1.920 | 0.000 | 0.00 | 9.9 |
| 3.4 | 4.13 | 3.58 | 3.61 | 0.07 | 0.00 | 0.00 | 0.00 | 0.00 | 1.943 | 0.000 | 0.00 | 10.2 |
| 3.5 | 4.30 | 3.65 | 3.69 | 0.09 | 0.00 | 0.00 | 0.00 | 0.00 | 1.970 | 0.000 | 0.00 | 10.6 |
| 3.6 | 4.54 | 3.73 | 3.78 | 0.12 | 0.00 | 0.00 | 0.00 | 0.00 | 2.004 | 0.000 | 0.00 | 11.1 |
| 3.7 | 5.00 | 3.84 | 3.90 | 0.19 | 0.06 | 0.00 | 0.00 | 0.02 | 2.060 | 0.006 | 0.21 | 11.9 |
| 3.8 | 5.34 | 3.96 | 4.02 | 0.23 | 0.56 | 0.01 | 0.03 | 0.13 | 2.108 | 0.048 | 1.83 | 12.7 |
| 3.9 | 5.76 | 4.14 | 4.18 | 0.26 | 1.16 | 0.03 | 0.07 | 0.28 | 2.168 | 0.097 | 3.85 | 13.7 |
| 4.0 | 4.88 | 4.31 | 4.30 | -0.06 | 1.70 | 0.10 | 0.10 | 0.38 | 2.125 | 0.148 | 6.02 | 13.5 |
| 4.1 | 5.02 | 4.63 | 4.60 | -0.29 | 1.37 | 0.17 | 0.07 | 0.21 | 2.183 | 0.123 | 5.11 | 14.1 |
| 4.2 | 5.06 | 4.82 | 4.93 | 0.24 | 2.88 | 0.68 | 0.44 | 0.17 | 2.242 | 0.297 | 12.65 | 15.8 |
| 4.3 | 5.41 | 5.01 | 5.45 | -0.35 | 1.30 | 0.53 | 0.28 | 0.27 | 2.305 | 0.152 | 6.64 | 15.9 |
| 4.4 | 4.01 | 4.51 | 5.49 | 0.01 | 3.55 | 1.35 | 1.57 | 0.05 | 2.215 | 0.487 | 21.72 | 16.8 |
| 4.5 | 2.76 | 4.37 | 4.53 | -0.35 | 1.82 | 1.21 | 2.63 | -0.49 | 2.025 | 0.465 | 21.23 | 13.6 |
| 4.6 | 4.73 | 4.88 | 4.91 | 0.38 | 2.06 | 2.05 | 1.25 | 0.34 | 2.236 | 0.400 | 18.63 | 15.9 |
| 4.7 | 4.20 | 4.88 | 5.39 | -0.32 | 2.21 | 1.42 | 1.54 | 0.37 | 2.230 | 0.386 | 18.40 | 15.9 |
| 4.8 | 4.26 | 5.50 | 5.81 | -1.38 | 2.69 | 2.27 | 2.46 | 0.20 | 2.339 | 0.529 | 25.74 | 18.4 |
| 4.9 | 5.95 | 4.57 | 5.85 | -1.05 | 1.52 | 1.89 | 8.19 | -0.70 | 2.464 | 0.785 | 38.98 | 21.9 |
| 5.0 | 2.67 | 6.27 | 0.70 | 2.07 | 6.22 | 4.25 | 4.74 | -2.15 | 2.147 | 1.181 | 59.87 | 26.8 |
| 5.1 | 3.15 | 0.51 | 3.33 | 0.59 | 2.29 | 1.42 | 1.41 | -0.29 | 1.615 | 0.529 | 27.34 | 11.8 |
| 5.2 | 2.98 | 3.25 | 2.85 | 0.52 | 3.85 | 1.80 | 2.27 | -0.03 | 1.876 | 0.703 | 37.07 | 14.6 |
| 5.3 | 2.12 | 3.25 | 2.25 | 0.21 | 2.07 | 1.29 | 2.23 | 0.39 | 1.686 | 0.552 | 29.63 | 10.8 |
| 5.4 | 2.08 | 3.36 | 2.13 | -0.59 | 4.46 | 2.32 | 2.98 | 1.36 | 1.822 | 0.893 | 48.88 | 17.4 |
| 5.5 | 1.52 | 3.32 | 2.38 | -0.47 | 2.83 | 1.99 | 1.45 | -0.67 | 1.673 | 0.625 | 34.83 | 11.6 |
| 5.6 | 2.46 | 5.01 | 2.33 | 0.20 | 1.57 | 2.14 | 1.07 | -0.37 | 1.858 | 0.429 | 24.34 | 11.0 |
| 5.7 | 2.43 | 3.76 | 2.74 | 0.35 | 2.17 | 2.31 | 1.39 | -0.23 | 1.809 | 0.541 | 31.26 | 11.8 |
| 5.8 | 3.26 | 3.62 | 2.74 | 0.29 | 2.13 | 3.84 | 1.54 | 0.22 | 1.908 | 0.657 | 38.62 | 13.9 |
| 5.9 | 2.24 | 2.83 | 3.08 | -0.28 | 3.71 | 3.06 | 1.76 | -0.13 | 1.823 | 0.780 | 46.62 | 15.3 |
| 6.0 | 2.13 | 3.08 | 3.04 | -0.05 | 2.34 | 2.45 | 1.36 | -0.08 | 1.758 | 0.582 | 35.40 | 11.9 |
| 6.1 | 2.54 | 2.90 | 3.44 | -0.25 | 1.97 | 2.98 | 1.38 | -0.39 | 1.816 | 0.580 | 35.87 | 12.3 |
| 6.2 | 2.51 | 2.24 | 3.28 | 0.43 | 3.56 | 3.72 | 1.54 | -0.49 | 1.824 | 0.806 | 50.63 | 16.3 |
| 6.3 | 1.68 | 2.21 | 3.78 | 0.28 | 4.16 | 3.65 | 2.17 | -0.46 | 1.838 | 0.905 | 57.78 | 18.4 |
| 6.4 | 1.50 | 1.86 | 3.46 | 1.28 | 3.98 | 3.02 | 2.07 | 0.16 | 1.740 | 0.868 | 56.33 | 17.3 |
| 6.5 | 0.34 | 1.79 | 3.21 | 0.34 | 1.97 | 1.89 | 2.59 | 0.34 | 1.512 | 0.710 | 46.76 | 13.5 |
| 6.6 | 1.06 | 2.10 | 3.00 | -0.12 | 1.98 | 1.89 | 2.62 | 0.15 | 1.586 | 0.681 | 45.58 | 11.9 |
| 6.7 | 1.40 | 1.83 | 3.39 | 0.13 | 1.83 | 2.90 | 2.97 | -0.31 | 1.672 | 0.767 | 52.11 | 13.7 |
| 6.8 | 1.60 | 1.64 | 3.44 | 0.57 | 1.31 | 1.79 | 2.77 | -0.16 | 1.611 | 0.607 | 41.81 | 10.4 |
| 6.9 | 1.86 | 2.11 | 2.93 | 0.86 | 1.81 | 2.01 | 3.93 | 0.24 | 1.697 | 0.761 | 53.24 | 13.3 |
| 7.0 | 2.30 | 2.43 | 3.28 | 0.36 | 1.22 | 1.42 | 3.44 | 0.24 | 1.735 | 0.584 | 41.47 | 11.0 |
| 7.1 | 1.82 | 2.55 | 0.95 | 0.41 | 2.10 | 2.39 | 4.15 | 0.51 | 1.605 | 0.897 | 64.54 | 15.7 |
| 7.2 | 1.60 | 1.89 | 0.53 | -0.51 | 2.31 | 2.43 | 3.58 | 0.39 | 1.486 | 0.933 | 68.05 | 16.3 |
| 7.3 | 1.31 | 2.42 | 0.87 | 0.18 | 1.73 | 1.98 | 1.99 | 0.30 | 1.410 | 0.674 | 49.83 | 10.7 |
| 7.4 | 1.75 | 2.57 | 2.03 | -0.25 | 1.55 | 2.61 | 2.03 | 0.49 | 1.593 | 0.648 | 48.57 | 10.9 |
| 7.5 | 1.72 | 2.00 | 2.18 | -0.20 | 2.23 | 3.16 | 3.89 | -0.07 | 1.678 | 0.922 | 70.12 | 16.1 |
| 7.6 | 1.68 | 1.56 | 1.17 | 0.10 | 1.98 | 2.99 | 3.28 | 0.33 | 1.515 | 0.907 | 69.88 | 15.1 |
| 7.7 | 1.98 | 1.51 | 1.29 | -0.13 | 1.91 | 2.60 | 2.84 | 0.02 | 1.502 | 0.814 | 63.56 | 13.5 |
| 7.8 | 1.09 | 1.46 | 0.85 | 0.04 | 2.48 | 2.16 | 2.37 | 0.22 | 1.365 | 0.855 | 67.62 | 13.8 |
| 7.9 | 1.22 | 1.95 | 1.00 | 0.07 | 1.87 | 2.26 | 2.42 | 0.14 | 1.411 | 0.774 | 62.00 | 12.3 |
| 8.0 | 1.04 | 1.41 | 0.70 | -0.02 | 1.93 | 2.81 | 2.39 | 0.05 | 1.351 | 0.880 | 71.35 | 14.4 |
| 8.1 | 1.27 | 1.59 | 1.22 | 0.24 | 1.79 | 2.69 | 3.47 | 0.38 | 1.472 | 0.900 | 73.86 | 14.7 |
| 8.2 | 1.70 | 0.93 | 0.55 | 0.08 | 1.91 | 2.36 | 2.17 | 0.47 | 1.314 | 0.817 | 67.88 | 13.0 |
| 8.3 | 0.90 | 1.36 | 0.88 | -0.31 | 2.08 | 2.77 | 1.86 | 0.31 | 1.326 | 0.843 | 70.92 | 13.5 |
| 8.4 | 1.12 | 0.53 | 0.78 | 0.01 | 1.56 | 2.34 | 1.79 | 0.26 | 1.199 | 0.791 | 67.37 | 12.2 |
| 8.5 | 1.25 | 0.78 | 0.74 | -0.08 | 1.47 | 1.79 | 1.73 | 0.26 | 1.188 | 0.699 | 60.23 | 10.1 |
| 8.6 | 1.60 | 0.77 | 0.67 | -0.01 | 1.69 | 2.29 | 1.82 | 0.18 | 1.265 | 0.764 | 66.58 | 11.9 |
| 8.7 | 1.22 | 0.79 | 1.02 | -0.24 | 1.84 | 1.64 | 1.46 | 0.24 | 1.212 | 0.679 | 59.88 | 9.7 |
| 8.8 | 1.10 | 0.93 | 0.98 | -0.23 | 1.60 | 1.65 | 1.59 | 0.17 | 1.205 | 0.669 | 59.68 | 9.4 |
| 8.9 | 1.21 | 1.09 | 1.15 | -0.11 | 1.67 | 1.33 | 1.58 | 0.04 | 1.237 | 0.617 | 55.65 | 8.1 |
| 9.0 | 1.22 | 1.36 | 0.87 | -0.24 | 1.72 | 1.54 | 2.11 | 0.22 | 1.280 | 0.699 | 63.74 | 10.2 |
| 9.1 | 1.11 | 1.34 | 0.88 | -0.15 | 1.31 | 1.82 | 1.41 | -0.05 | 1.222 | 0.618 | 57.01 | 8.2 |
| 9.2 | 1.35 | 1.18 | 0.96 | -0.06 | 1.36 | 1.56 | 1.34 | 0.07 | 1.225 | 0.580 | 54.07 | 7.4 |
| 9.3 | 1.56 | 1.20 | 1.13 | -0.10 | 1.63 | 1.70 | 1.42 | 0.01 | 1.293 | 0.613 | 57.74 | 8.3 |
| 9.4 | 1.40 | 1.35 | 1.17 | -0.14 | 1.47 | 1.57 | 1.33 | -0.02 | 1.277 | 0.570 | 54.27 | 7.3 |
| 9.5 | 1.26 | 1.20 | 1.19 | -0.14 | 1.64 | 1.65 | 1.28 | -0.12 | 1.259 | 0.605 | 58.23 | 7.9 |
| 9.6 | 1.44 | 1.31 | 1.34 | 0.04 | 1.58 | 1.66 | 1.31 | -0.17 | 1.304 | 0.583 | 56.73 | 7.7 |
| 9.7 | 1.29 | 1.21 | 1.40 | 0.13 | 1.49 | 1.72 | 1.41 | 0.09 | 1.288 | 0.599 | 58.88 | 7.9 |
| 9.8 | 1.16 | 1.13 | 1.34 | 0.04 | 1.80 | 1.85 | 1.66 | 0.22 | 1.295 | 0.683 | 67.87 | 9.7 |
| 9.9 | 1.06 | 1.11 | 1.26 | -0.05 | 1.52 | 1.70 | 1.76 | 0.15 | 1.257 | 0.661 | 66.30 | 9.1 |
| 10.0 | 1.09 | 1.13 | 1.03 | -0.12 | 1.29 | 1.70 | 1.74 | 0.09 | 1.224 | 0.645 | 65.40 | 8.7 |
| 10.1 | 1.21 | 0.93 | 0.94 | -0.10 | 1.30 | 1.53 | 1.38 | 0.02 | 1.177 | 0.595 | 60.93 | 7.7 |
| 10.2 | 1.34 | 1.30 | 1.20 | -0.11 | 1.51 | 1.62 | 1.47 | -0.04 | 1.279 | 0.600 | 62.00 | 7.9 |
| 10.3 | 1.19 | 0.93 | 1.12 | 0.05 | 1.37 | 1.54 | 1.42 | 0.03 | 1.201 | 0.600 | 62.59 | 7.7 |
| 10.4 | 1.22 | 1.04 | 1.12 | 0.00 | 1.39 | 1.45 | 1.42 | 0.09 | 1.212 | 0.586 | 61.79 | 7.4 |
| 10.5 | 1.08 | 1.04 | 0.91 | 0.02 | 1.50 | 1.56 | 1.67 | 0.17 | 1.201 | 0.656 | 69.82 | 8.9 |
| 10.6 | 1.06 | 1.13 | 0.94 | -0.07 | 1.34 | 1.42 | 1.39 | 0.14 | 1.178 | 0.586 | 62.99 | 7.4 |
| 10.7 | 1.15 | 1.14 | 0.94 | -0.04 | 1.29 | 1.50 | 1.35 | 0.14 | 1.189 | 0.580 | 62.87 | 7.3 |
| 10.8 | 1.24 | 1.07 | 0.97 | -0.13 | 1.28 | 1.40 | 1.19 | 0.19 | 1.180 | 0.546 | 59.78 | 6.6 |
| 10.9 | 1.28 | 1.00 | 1.04 | -0.13 | 1.51 | 1.61 | 1.36 | 0.17 | 1.218 | 0.612 | 67.62 | 8.1 |
| 11.0 | 1.01 | 0.86 | 0.86 | -0.25 | 1.34 | 1.51 | 1.34 | 0.12 | 1.134 | 0.615 | 68.56 | 8.3 |
| 11.1 | 1.26 | 0.92 | 0.93 | -0.20 | 1.28 | 1.32 | 1.18 | 0.09 | 1.156 | 0.544 | 61.25 | 6.7 |
| 11.2 | 1.09 | 0.95 | 0.97 | -0.21 | 1.67 | 1.31 | 1.27 | -0.03 | 1.170 | 0.605 | 68.68 | 7.8 |
| 11.3 | 0.96 | 1.00 | 0.96 | -0.18 | 1.27 | 1.44 | 1.18 | 0.01 | 1.140 | 0.569 | 65.20 | 7.1 |
| 11.4 | 1.06 | 0.93 | 0.98 | -0.15 | 1.25 | 1.39 | 1.07 | 0.02 | 1.135 | 0.544 | 62.91 | 6.6 |
| 11.5 | 1.03 | 0.94 | 1.02 | -0.19 | 1.32 | 1.43 | 1.21 | -0.06 | 1.152 | 0.574 | 66.92 | 7.2 |
| 11.6 | 1.06 | 0.71 | 0.99 | -0.11 | 1.22 | 1.40 | 1.17 | -0.08 | 1.115 | 0.567 | 66.63 | 7.1 |
| 11.7 | 1.06 | 0.82 | 0.94 | -0.10 | 1.19 | 1.23 | 1.06 | 0.01 | 1.104 | 0.526 | 62.33 | 6.2 |
| 11.8 | 1.10 | 0.78 | 1.09 | -0.16 | 1.20 | 1.18 | 1.08 | -0.05 | 1.121 | 0.515 | 61.58 | 6.1 |
| 11.9 | 1.11 | 0.87 | 0.96 | -0.09 | 1.35 | 1.13 | 1.07 | -0.01 | 1.121 | 0.527 | 63.54 | 6.2 |
| 12.0 | 1.00 | 0.91 | 1.03 | -0.10 | 1.15 | 1.07 | 1.01 | -0.04 | 1.104 | 0.488 | 59.40 | 5.4 |
| 12.1 | 1.02 | 0.93 | 0.94 | -0.09 | 1.19 | 1.11 | 1.06 | -0.02 | 1.104 | 0.507 | 62.12 | 5.7 |
| 12.2 | 1.02 | 0.93 | 1.00 | -0.10 | 1.17 | 1.07 | 0.99 | -0.04 | 1.105 | 0.488 | 60.40 | 5.4 |
| 12.3 | 1.06 | 0.91 | 1.10 | -0.12 | 1.13 | 0.99 | 0.96 | -0.04 | 1.112 | 0.462 | 57.59 | 4.9 |
| 12.4 | 0.96 | 0.98 | 1.04 | -0.08 | 1.25 | 0.98 | 0.99 | -0.07 | 1.107 | 0.485 | 60.91 | 5.3 |
| 12.5 | 0.91 | 1.03 | 1.09 | -0.07 | 1.06 | 0.98 | 0.92 | -0.07 | 1.101 | 0.448 | 56.80 | 4.6 |
| 12.6 | 1.00 | 0.99 | 1.14 | -0.07 | 1.04 | 1.06 | 0.97 | -0.03 | 1.119 | 0.457 | 58.36 | 4.8 |
| 12.7 | 0.99 | 1.03 | 1.11 | -0.07 | 1.07 | 1.06 | 0.99 | -0.06 | 1.122 | 0.465 | 59.81 | 4.9 |
| 12.8 | 0.99 | 1.02 | 1.10 | -0.07 | 0.97 | 1.05 | 1.03 | -0.03 | 1.116 | 0.457 | 59.24 | 4.8 |
| 12.9 | 1.09 | 0.95 | 1.06 | -0.08 | 0.93 | 1.01 | 0.84 | -0.03 | 1.101 | 0.420 | 54.90 | 4.1 |
| 13.0 | 1.07 | 0.96 | 1.11 | -0.14 | 0.94 | 0.96 | 0.84 | -0.02 | 1.103 | 0.414 | 54.52 | 4.0 |
| 13.1 | 1.16 | 1.00 | 1.22 | -0.12 | 1.03 | 0.96 | 0.85 | -0.13 | 1.141 | 0.415 | 55.13 | 4.1 |
| 13.2 | 1.10 | 1.05 | 1.22 | -0.06 | 0.96 | 0.89 | 0.81 | -0.12 | 1.130 | 0.392 | 52.48 | 3.7 |
| 13.3 | 1.08 | 1.06 | 1.33 | -0.04 | 1.04 | 0.96 | 0.94 | -0.08 | 1.154 | 0.424 | 57.10 | 4.3 |
| 13.4 | 1.07 | 1.05 | 1.24 | -0.03 | 0.89 | 0.87 | 0.93 | -0.06 | 1.130 | 0.397 | 53.93 | 3.7 |
| 13.5 | 1.15 | 1.11 | 1.30 | -0.05 | 0.89 | 0.86 | 0.93 | -0.07 | 1.156 | 0.386 | 52.81 | 3.6 |
| 13.6 | 1.16 | 1.15 | 1.31 | -0.02 | 1.23 | 0.90 | 1.09 | -0.10 | 1.188 | 0.453 | 62.38 | 4.8 |
| 14.0 | 1.16 | 1.16 | 1.33 | -0.02 | 0.88 | 0.97 | 1.03 | -0.02 | 1.176 | 0.409 | 57.99 | 4.1 |
| 14.5 | 1.29 | 1.14 | 1.32 | -0.04 | 1.07 | 1.10 | 1.12 | -0.06 | 1.206 | 0.454 | 66.77 | 4.9 |
| 15.0 | 1.18 | 1.21 | 1.33 | 0.02 | 1.24 | 1.21 | 1.26 | -0.06 | 1.223 | 0.506 | 76.90 | 5.9 |
| 15.5 | 1.15 | 1.14 | 1.15 | 0.03 | 1.17 | 1.09 | 1.26 | -0.05 | 1.181 | 0.496 | 78.00 | 5.6 |
| 16.0 | 1.06 | 1.09 | 1.10 | 0.03 | 1.23 | 1.10 | 1.14 | -0.07 | 1.154 | 0.500 | 81.06 | 5.6 |
| 16.5 | 0.99 | 1.01 | 1.07 | 0.05 | 1.07 | 1.04 | 1.13 | 0.04 | 1.121 | 0.481 | 80.52 | 5.2 |
| 17.0 | 1.12 | 1.01 | 0.93 | 0.06 | 1.09 | 1.09 | 1.14 | 0.03 | 1.124 | 0.492 | 84.82 | 5.5 |
| 17.5 | 1.15 | 1.08 | 1.05 | 0.03 | 1.08 | 1.05 | 1.03 | 0.00 | 1.142 | 0.461 | 81.81 | 4.9 |
| 18.0 | 0.99 | 1.06 | 1.03 | 0.01 | 1.11 | 1.09 | 1.09 | 0.00 | 1.125 | 0.488 | 89.00 | 5.3 |
| 18.5 | 1.00 | 0.97 | 1.02 | 0.01 | 1.14 | 1.12 | 1.17 | -0.03 | 1.121 | 0.510 | 95.71 | 5.8 |
| 19.0 | 0.92 | 0.85 | 0.83 | -0.01 | 1.24 | 1.07 | 1.22 | 0.03 | 1.078 | 0.545 | 104.99 | 6.6 |
| 19.5 | 0.91 | 0.86 | 0.79 | 0.04 | 1.30 | 1.14 | 1.25 | 0.05 | 1.084 | 0.568 | 112.18 | 7.1 |
| 20.0 | 0.61 | 0.75 | 0.72 | 0.06 | 1.29 | 1.12 | 1.17 | 0.04 | 1.018 | 0.586 | 118.79 | 7.8 |
| 20.5 | 0.54 | 0.63 | 0.67 | -0.05 | 1.28 | 1.16 | 1.20 | 0.03 | 0.994 | 0.610 | 126.80 | 8.6 |
| 21.0 | 0.43 | 0.53 | 0.44 | -0.05 | 1.22 | 1.05 | 1.06 | -0.01 | 0.914 | 0.606 | 129.07 | 9.3 |
| 21.5 | 0.30 | 0.47 | 0.44 | -0.01 | 0.96 | 0.91 | 0.96 | -0.01 | 0.845 | 0.558 | 121.68 | 9.1 |
| 22.0 | 0.37 | 0.46 | 0.45 | -0.02 | 0.86 | 0.86 | 0.88 | 0.02 | 0.836 | 0.520 | 115.92 | 8.2 |
| 22.5 | 0.40 | 0.45 | 0.50 | -0.01 | 0.80 | 0.84 | 0.81 | 0.00 | 0.831 | 0.492 | 112.23 | 7.6 |
| 23.0 | 0.40 | 0.46 | 0.46 | -0.01 | 0.71 | 0.74 | 0.75 | 0.00 | 0.805 | 0.457 | 106.43 | 7.1 |
| 23.5 | 0.40 | 0.49 | 0.47 | -0.01 | 0.67 | 0.70 | 0.71 | 0.00 | 0.800 | 0.433 | 103.18 | 6.7 |
| 24.0 | 0.42 | 0.49 | 0.44 | 0.01 | 0.58 | 0.66 | 0.68 | -0.02 | 0.785 | 0.406 | 98.88 | 6.3 |
| 24.5 | 0.52 | 0.52 | 0.49 | 0.00 | 0.57 | 0.63 | 0.62 | 0.01 | 0.807 | 0.377 | 93.70 | 5.3 |
| 25.0 | 0.48 | 0.51 | 0.49 | -0.01 | 0.62 | 0.64 | 0.64 | 0.00 | 0.805 | 0.394 | 99.92 | 5.7 |

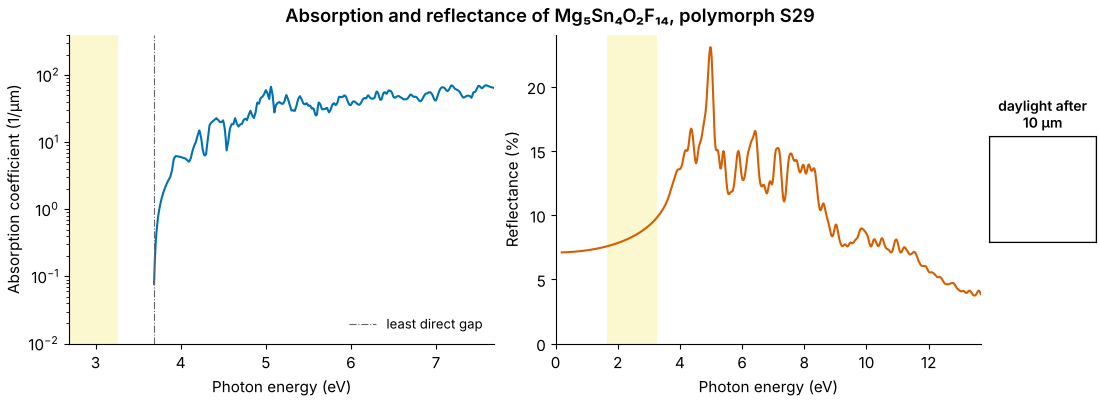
The absorption coefficient of the mean permittivity (left), and the reflectance face on as a mean over polarisations, smoothed by 0.05 eV (middle), moved up by 0.55 eV to HSE06's gap. Yellow marks the visible range. The square is the colour of daylight after 10 µm of the crystal, with no loss to reflection.

Daylight that has passed 10 µm of the crystal has the CIELAB coordinates L* 100, a* 0, b* 0, which is colourless. With no shift it has L* 100, a* 0, b* 0, which is colourless. Daylight and the eye are the CIE's standards, D65 and the observer of 1931. Excitons, which are left out, absorb below the gap, and so could colour it.

These are the most prominent peaks of the mean ε₂ between bands below 14 eV, after smoothing by 0.1 eV. The shares are those of the transitions within 0.25 eV of each, by the shells on which they start and end.

| Energy (eV) | ε₂ | Largest shares |
| --- | --- | --- |
| 5.00 | 3.64 | Sn s → Sn p 17%, O p → Sn p 15% and F p → Sn p 12% |
| 6.34 | 2.70 | O p → Sn p 18%, Sn s → Sn p 16% and F p → Sn p 12% |
| 7.10 | 2.68 | O p → Sn p 21%, F p → Sn p 14% and Sn s → Sn p 12% |
| 7.58 | 2.64 | F p → Sn p 22%, O p → Sn p 17% and Sn s → Sn p 10% |

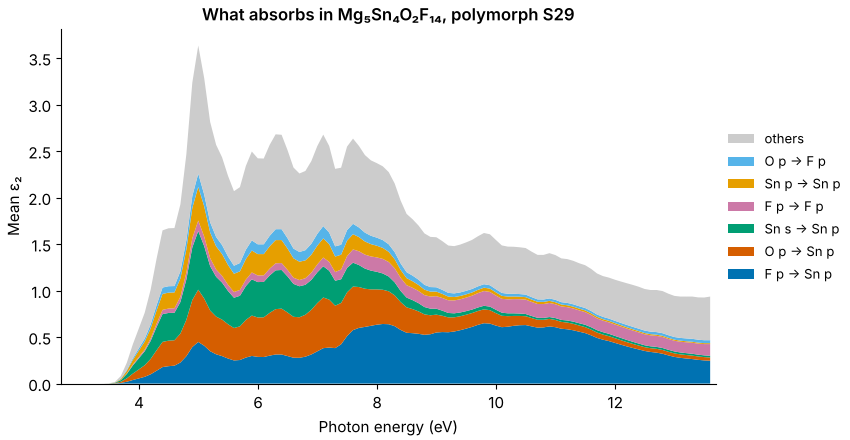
The mean ε₂, moved up by 0.55 eV to HSE06's gap, smoothed by 0.1 eV and split by the shells on which its transitions start and end. The shares are those at the coarser mesh's points, by the states' weights in the atoms' spheres.

#### Energy loss and films

A fast electron loses energy in proportion to −Im(1/ε), which peaks at a plasmon, where ε₁ passes through zero. A peak at which ε₁ stays far from zero comes from transitions between bands, and the main plasmon can lie above the range shown. Local fields, which are left out, move such peaks, and transitions above 30 eV count here only by their static part. The curve is highest near the end of its range, and isn't reliable there, since local fields can damp such a rise strongly and the calculated bands are running out.

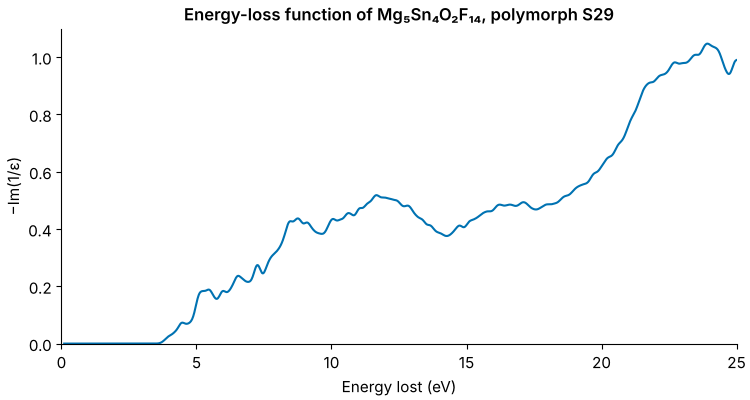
The loss function of the mean permittivity, as fast electrons would see it at small angles, moved up by 0.55 eV to HSE06's gap, smoothed by 0.1 eV.

| Peak (eV) | −Im(1/ε) | ε₁ there | ε₂ there |
| --- | --- | --- | --- |
| 11.66 | 0.52 | 0.90 | 1.18 |
| 23.92 | 1.05 | 0.43 | 0.65 |

A free-standing film of thickness d passes the share |(1 − r²) e^(iδ) / (1 − r² e^(2iδ))|² of the light, with r = (√ε − 1)/(√ε + 1) and δ = 2π √ε d/λ. The table gives it in %, for the mean permittivity.

| Wavelength (nm) | 50 nm | 200 nm | 1000 nm |
| --- | --- | --- | --- |
| 193 | 6.5 | 0.0 | 0.0 |
| 248 | 3.9 | 0.0 | 0.0 |
| 355 | 65.9 | 82.5 | 96.4 |
| 405 | 69.1 | 91.9 | 79.3 |
| 486 | 74.5 | 71.3 | 71.4 |
| 589 | 80.1 | 87.6 | 98.9 |
| 656 | 83.0 | 97.8 | 75.3 |
| 1064 | 92.4 | 79.0 | 83.6 |
| 1550 | 96.2 | 75.5 | 86.7 |
| 2500 | 98.5 | 83.8 | 77.6 |

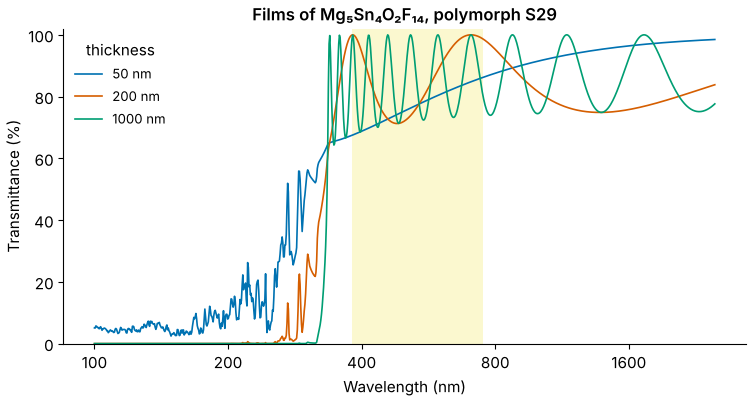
The transmittance of free-standing films of fine grains, with their interference fringes, moved up by 0.55 eV to HSE06's gap. Yellow marks the visible range.

#### Refractive index

Under the gap the principal indices are the roots of the tensor's eigenvalues, and the birefringence is the greatest less the least. The lattice's part, which lowers the index in the infrared, is left out.

| Wavelength (nm) | Least | Middle | Greatest | Mean | Birefringence |
| --- | --- | --- | --- | --- | --- |
| 355 | 1.909 | 1.916 | 2.074 | 1.966 | 0.165 |
| 405 | 1.842 | 1.846 | 1.945 | 1.878 | 0.103 |
| 486 | 1.791 | 1.794 | 1.867 | 1.818 | 0.075 |
| 589 | 1.762 | 1.764 | 1.825 | 1.783 | 0.063 |
| 656 | 1.751 | 1.752 | 1.809 | 1.771 | 0.059 |
| 1064 | 1.725 | 1.726 | 1.775 | 1.742 | 0.050 |
| 1550 | 1.717 | 1.718 | 1.765 | 1.733 | 0.048 |
| 2500 | 1.713 | 1.713 | 1.759 | 1.729 | 0.046 |
| 5000 | 1.711 | 1.712 | 1.757 | 1.726 | 0.046 |

The Abbe number is (n₅₈₉ − 1)/(n₄₈₆ − n₆₅₆) = 0.7833/0.04677 = 17. Infrared phonons and excitons, which are missing, would both lower it.

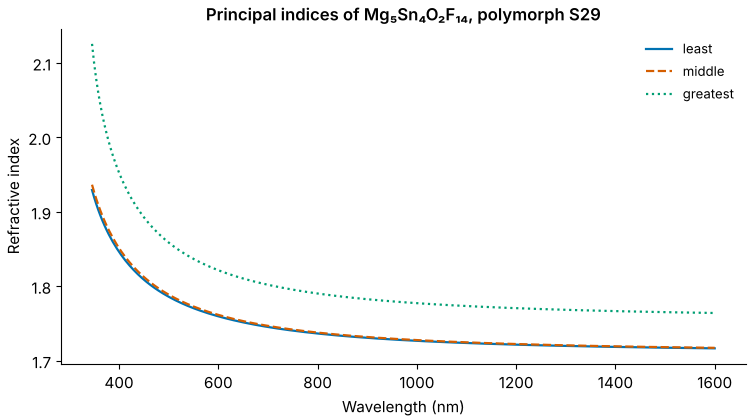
The three principal refractive indices where the crystal doesn't absorb by direct transitions, moved up by 0.55 eV to HSE06's gap. The lattice's part is left out.

Up to 2.77 eV the mean permittivity fits Sellmeier's form n² = 1.9079 + 1.0711 λ²/(λ² − 0.05510), with λ in µm, and misses by 2.2e-04 as a root mean square. From it come the group index, n − λ dn/dλ, and the dispersion of the group velocity, λ³/(2πc²) d²n/dλ². The lattice's part, which turns the dispersion negative in the infrared, is left out.

| Wavelength (nm) | Index | Group index | Dispersion (fs²/mm) |
| --- | --- | --- | --- |
| 486 | 1.818 | 2.052 | 823 |
| 589 | 1.784 | 1.918 | 517 |
| 656 | 1.771 | 1.873 | 418 |
| 1064 | 1.742 | 1.775 | 199 |
| 1550 | 1.733 | 1.748 | 126 |
| 2500 | 1.729 | 1.734 | 75 |

#### Excitons

The gap is indirect, so this is the exciton between the two band edges, and not the one that light makes directly. The band structure's run gave the edges' curvatures along x, y and z, as inverse masses in units of the free electron's: 1.312, 0.388, 0.073 for holes and 1.155, 0.934, 0.115 for electrons. Their means are 0.591 and 0.735, so the reduced mass is μ = 1/(0.591 + 0.735) = 0.754. With the electronic permittivity ε = 2.98, the hydrogen model binds an exciton by 13.606 eV × μ/ε² = 1157 meV, at a radius of 0.529 Å × ε/μ = 2.1 Å. That radius is under 8 Å, the least at which the model is trusted here, so the number only says that the exciton is tightly bound.

#### As a solar absorber

A film of thickness d with a mirror behind it absorbs the share 1 − exp(−2αd) of each energy in the standard spectrum AM1.5G (ASTM G173, 1000 W/m²), which gives its short-circuit current J. Its dark current is taken as the emission of a perfect absorber with its gap of 3.6797 eV, without spin–orbit coupling, at 300 K: J₀ = 2πq (kT)³ (x² + 2x + 2) exp(−x)/(h³c²) = 8.58e-56 mA/cm², with q the electron's charge and x the gap over kT. So a weak edge lowers the current, and isn't allowed to raise the open-circuit voltage, V = kT ln(J/J₀ + 1)/q. The efficiency is the greatest power on the diode's curve, J × V × the fill factor, over the sunlight's. All the sunlight above the gap would give 0.2 mA/cm² and 0.6%, which is Shockley and Queisser's limit. Defects, reflection and transport are left out.

| Thickness (nm) | J (mA/cm²) | Share of the light above the gap (%) | V (V) | Fill factor | Efficiency (%) |
| --- | --- | --- | --- | --- | --- |
| 50 | 0.03 | 17 | 3.190 | 0.953 | 0.1 |
| 100 | 0.06 | 29 | 3.204 | 0.953 | 0.2 |
| 200 | 0.09 | 45 | 3.216 | 0.954 | 0.3 |
| 500 | 0.14 | 68 | 3.226 | 0.954 | 0.4 |
| 1000 | 0.16 | 81 | 3.231 | 0.954 | 0.5 |
| 2000 | 0.18 | 89 | 3.233 | 0.954 | 0.6 |
| 5000 | 0.19 | 94 | 3.235 | 0.954 | 0.6 |

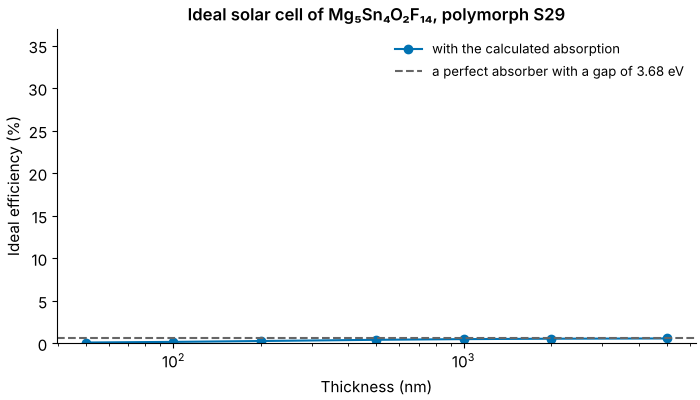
An ideal solar cell's efficiency against the film's thickness, with two passes of the light and a perfect absorber's dark current.

#### Error bars

Each value was found again from the coarser mesh's spectrum, and with the gap raised by its own error bar. Its error bar is the root of the sum of the two changes' squares. That covers the sampling of the Brillouin zone alone. The last column has each value with r²SCAN+rVV10's own gap, and so shows how much it hangs on the functional. Neither covers excitons, local fields or the lattice's motion.

|  | Finer mesh | Coarser mesh | Gap raised by its error bar | ± | With no shift |
| --- | --- | --- | --- | --- | --- |
| Mean electronic permittivity after the shift | 2.979 | 2.947 | 2.975 | 0.032 | 3.129 |
| Least principal permittivity | 2.925 | 2.890 | 2.922 | 0.035 | 3.065 |
| Greatest principal permittivity | 3.084 | 3.054 | 3.079 | 0.031 | 3.251 |
| Mean index at 589 nm | 1.7833 | 1.7727 | 1.7817 | 0.0108 | 1.8488 |
| Birefringence at 589 nm without local fields | 0.0628 | 0.0640 | 0.0624 | 0.0013 | 0.0810 |
| Abbe number | 16.7 | 17.0 | 16.9 | 0.3 | 11.8 |
| Energy at which absorption first reaches 1 per µm (eV) | 3.749 | 3.801 | 3.764 | 0.055 | 3.215 |
| Absorption 0.5 eV above the least direct gap (1/µm) | 11.06 | 22.24 | 10.87 | 11.18 | 9.32 |
| Absorption 1 eV above the least direct gap (1/µm) | 17.58 | 28.40 | 17.48 | 10.82 | 15.28 |
| Ideal solar efficiency of a 500 nm film (%) | 0.42 | 0.32 | 0.38 | 0.11 | 2.69 |
| Ideal solar efficiency of a 2 µm film (%) | 0.55 | 0.51 | 0.50 | 0.06 | 3.04 |
| Solar limit of a perfect absorber with the same gap (%) | 0.62 | 0.62 | 0.57 | 0.05 | 3.20 |
| Reflectance at 589 nm (%) | 7.92 | 7.77 | 7.90 | 0.16 | 8.88 |

The error bar of HSE06's gaps is the 0.0158 eV between its two meshes, and covers the mesh alone.

#### Limits

The shift rests on HSE06. Another hybrid can give another gap, which the error bars don't cover.

The exciton's radius is too small for the hydrogen model, so its binding is only a rough size.

Local fields differ between the axes, so they can change the birefringence by far more than its error bar here. A self-consistent response to a field includes them, and this spectrum doesn't.



Further known sources of error: the limited number of empty bands.

## Carrier masses of Mg5Sn4O2F14 (S29)

The bands are VASP's, in r²SCAN, with a Hubbard U where the polymorph has one.

The values are those of state S29, which stands for the polymorph.

### The bands

The cell, in Å, is the one relaxed in r²SCAN+rVV10, with 50 atoms. Tensors below are in its Cartesian frame, directions in square brackets are the nearest short multiples of its vectors, within 8°, and k-points are fractions of its reciprocal vectors.

```
    5.5288     0.0000    -0.0020
    0.0000     9.9679     0.0000
   -2.2750     0.0000    12.3348
```

The density was found in r²SCAN without spin–orbit coupling, in VASP, with plane waves to 500 eV on a 5×3×2 mesh. rVV10, which serves the forces, is left out.

VASP printed these iterations, with the energy, its change and the residuals:

```
       N       E                     dE             d eps       ncg     rms          rms(c)
DAV:   1    -0.502707131211E+03   -0.50271E+03   -0.72292E+00  9144   0.264E+01    0.218E+00
DAV:   2    -0.502804678975E+03   -0.97548E-01   -0.15090E+00 10184   0.119E+01    0.128E+00
DAV:   3    -0.502819927979E+03   -0.15249E-01   -0.22697E-01 10416   0.284E+00    0.910E-01
DAV:   4    -0.502829335531E+03   -0.94076E-02   -0.27623E-02 10312   0.167E+00    0.621E-01
DAV:   5    -0.502832645594E+03   -0.33101E-02   -0.20780E-02  9936   0.122E+00    0.160E-01
DAV:   6    -0.502832506103E+03    0.13949E-03   -0.46989E-03  9168   0.726E-01    0.902E-02
DAV:   7    -0.502832087205E+03    0.41890E-03   -0.53859E-04  5392   0.214E-01    0.532E-02
DAV:   8    -0.502831609685E+03    0.47752E-03   -0.38472E-04  4800   0.195E-01    0.194E-02
DAV:   9    -0.502831511005E+03    0.98680E-04   -0.25547E-04  4480   0.241E-01    0.178E-02
DAV:  10    -0.502831522187E+03   -0.11181E-04   -0.84485E-05  3744   0.174E-01    0.105E-02
DAV:  11    -0.502831520630E+03    0.15564E-05   -0.84454E-05  3744   0.145E-01
   1 F= -.50283152E+03 E0= -.50283152E+03  d E =-.285657E-13
```

Transport needs the bands' slopes within a few kT of each edge, which a uniform mesh smooths over where a valley is narrow. So the levels were found on an 8×4×4 mesh, and its spacing was then halved, up to three times, wherever a band bends sharply near an edge. That gave 110 distinct k-points, 54 of them on the uniform mesh. 6 valence and 6 conduction bands come within 1.2 eV of the edges, and BoltzTraP2 fitted each by a Fourier series that reaches 91 Å in real space. The density, the levels and the fit took 5089 s on 16 CPUs (AMD EPYC).

These are the levels in eV that VASP returned at those k-points, beginning with the nearest to either edge. V1 is the highest valence level and C1 the lowest conduction level.

| k | V3 | V2 | V1 | C1 | C2 | C3 |
| --- | --- | --- | --- | --- | --- | --- |
| (0, 0, 0.5) | 1.7688 | 1.9848 | 2.4249 | 5.6028 | 6.0122 | 6.2567 |
| (0, 0, 0) | 1.7413 | 1.9834 | 2.4175 | 5.5928 | 6.0087 | 6.2567 |
| (0, 0, 0.375) | 1.7649 | 1.9846 | 2.4238 | 5.6014 | 6.0116 | 6.2563 |
| (0, 0, 0.125) | 1.7454 | 1.9836 | 2.4186 | 5.5944 | 6.0090 | 6.2564 |
| (0, 0, 0.25) | 1.7552 | 1.9841 | 2.4212 | 5.5980 | 6.0101 | 6.2560 |
| (0, 0.125, 0.5) | 1.7655 | 2.0090 | 2.4156 | 5.6252 | 6.0323 | 6.2338 |
| (0, 0.125, 0.375) | 1.7618 | 2.0084 | 2.4145 | 5.6237 | 6.0316 | 6.2330 |
| (0, 0.125, 0.25) | 1.7528 | 2.0072 | 2.4119 | 5.6200 | 6.0303 | 6.2313 |
| (0, 0.125, 0.125) | 1.7435 | 2.0060 | 2.4092 | 5.6161 | 6.0295 | 6.2298 |
| (0, 0.125, 0) | 1.7396 | 2.0055 | 2.4081 | 5.6145 | 6.0294 | 6.2293 |
| (0.062, 0, 0) | 1.7519 | 1.9869 | 2.3932 | 5.6142 | 6.0026 | 6.2045 |
| (0.062, 0, 0.125) | 1.7580 | 1.9870 | 2.3946 | 5.6149 | 5.9997 | 6.1917 |
| (0.062, 0, −0.125) | 1.7538 | 1.9873 | 2.3937 | 5.6165 | 6.0060 | 6.2139 |
| (0.062, 0, 0.5) | 1.7788 | 1.9886 | 2.4001 | 5.6240 | 6.0065 | 6.1878 |
| (0.062, 0, 0.25) | 1.7683 | 1.9876 | 2.3972 | 5.6181 | 5.9992 | 6.1819 |
| (0.062, 0, 0.375) | 1.7769 | 1.9883 | 2.3995 | 5.6218 | 6.0022 | 6.1798 |
| (0.062, 0, −0.375) | 1.7729 | 1.9885 | 2.3986 | 5.6236 | 6.0089 | 6.2026 |
| (0.062, 0, −0.25) | 1.7626 | 1.9879 | 2.3960 | 5.6204 | 6.0085 | 6.2138 |
| (0.062, 0.125, 0.5) | 1.7754 | 2.0114 | 2.3916 | 5.6449 | 6.0209 | 6.1784 |
| (0.062, 0.125, 0.375) | 1.7735 | 2.0112 | 2.3911 | 5.6425 | 6.0151 | 6.1730 |
| (0.062, 0.125, −0.375) | 1.7700 | 2.0107 | 2.3902 | 5.6444 | 6.0246 | 6.1887 |
| (0.062, 0.125, 0.25) | 1.7654 | 2.0099 | 2.3888 | 5.6386 | 6.0116 | 6.1745 |
| (0.062, 0.125, −0.25) | 1.7604 | 2.0094 | 2.3875 | 5.6410 | 6.0245 | 6.1963 |
| (0, 0.25, 0.5) | 1.7551 | 2.0761 | 2.3862 | 5.6903 | 6.0944 | 6.1626 |
| (0.062, 0.125, 0.125) | 1.7557 | 2.0085 | 2.3862 | 5.6353 | 6.0126 | 6.1809 |
| (0.062, 0.125, −0.125) | 1.7520 | 2.0082 | 2.3852 | 5.6368 | 6.0216 | 6.1960 |
| (0, 0.25, 0.375) | 1.7522 | 2.0750 | 2.3851 | 5.6886 | 6.0929 | 6.1617 |
| (0.062, 0.125, 0) | 1.7501 | 2.0078 | 2.3847 | 5.6344 | 6.0169 | 6.1894 |
| (0, 0.25, 0.25) | 1.7449 | 2.0724 | 2.3824 | 5.6842 | 6.0911 | 6.1581 |
| (0, 0.25, 0.125) | 1.7373 | 2.0699 | 2.3797 | 5.6797 | 6.0914 | 6.1527 |
| (0, 0.25, 0) | 1.7340 | 2.0688 | 2.3785 | 5.6778 | 6.0922 | 6.1498 |
| (0.062, 0.25, 0.5) | 1.7646 | 2.0748 | 2.3649 | 5.7051 | 6.0507 | 6.1570 |
| (0.062, 0.25, 0.375) | 1.7629 | 2.0746 | 2.3645 | 5.7023 | 6.0398 | 6.1597 |
| (0.062, 0.25, −0.375) | 1.7606 | 2.0730 | 2.3632 | 5.7045 | 6.0591 | 6.1559 |
| (0.062, 0.25, 0.25) | 1.7565 | 2.0725 | 2.3622 | 5.6977 | 6.0334 | 6.1617 |
| (0.062, 0.25, −0.25) | 1.7529 | 2.0702 | 2.3604 | 5.7006 | 6.0602 | 6.1561 |
| (0.062, 0.25, 0.125) | 1.7486 | 2.0697 | 2.3594 | 5.6938 | 6.0352 | 6.1614 |
| (0.062, 0.25, −0.125) | 1.7459 | 2.0681 | 2.3582 | 5.6958 | 6.0540 | 6.1573 |
| (0.062, 0.25, 0) | 1.7441 | 2.0678 | 2.3577 | 5.6930 | 6.0437 | 6.1594 |
| (0.125, 0, 0) | 1.7822 | 1.9955 | 2.3265 | 5.6737 | 5.9779 | 6.1229 |
| (0.125, 0, 0.25) | 1.8005 | 1.9969 | 2.3300 | 5.6763 | 5.9644 | 6.1038 |
| (0.125, 0, −0.25) | 1.7889 | 1.9966 | 2.3288 | 5.6803 | 5.9941 | 6.1256 |
| (0.125, 0, 0.5) | 1.8071 | 1.9977 | 2.3323 | 5.6827 | 5.9833 | 6.1013 |
| (0, 0.375, 0.5) | 1.7374 | 2.1676 | 2.3342 | 5.7919 | 6.0496 | 6.2021 |
| (0, 0.375, 0.375) | 1.7354 | 2.1663 | 2.3330 | 5.7897 | 6.0465 | 6.2022 |
| (0, 0.375, 0.25) | 1.7306 | 2.1631 | 2.3301 | 5.7844 | 6.0399 | 6.2014 |
| (0, 0.375, 0.125) | 1.7255 | 2.1599 | 2.3273 | 5.7790 | 6.0344 | 6.1998 |
| (0, 0.375, 0) | 1.7232 | 2.1586 | 2.3261 | 5.7768 | 6.0323 | 6.1988 |
| (0.062, 0.375, 0.5) | 1.7462 | 2.1611 | 2.3170 | 5.7967 | 6.0083 | 6.2111 |
| (0.062, 0.375, 0.375) | 1.7450 | 2.1610 | 2.3167 | 5.7930 | 5.9993 | 6.2146 |
| (0.062, 0.375, −0.375) | 1.7436 | 2.1588 | 2.3151 | 5.7964 | 6.0134 | 6.2076 |
| (0.062, 0.375, 0.25) | 1.7407 | 2.1584 | 2.3144 | 5.7875 | 5.9918 | 6.2159 |
| (0.062, 0.375, −0.25) | 1.7386 | 2.1553 | 2.3120 | 5.7920 | 6.0114 | 6.2060 |
| (0.062, 0.375, 0.125) | 1.7355 | 2.1549 | 2.3113 | 5.7833 | 5.9902 | 6.2141 |
| (0.062, 0.375, −0.125) | 1.7339 | 2.1527 | 2.3097 | 5.7863 | 6.0039 | 6.2070 |
| (0.062, 0.375, 0) | 1.7325 | 2.1525 | 2.3094 | 5.7827 | 5.9952 | 6.2104 |
| (0.125, 0.25, 0.5) | 1.7920 | 2.0699 | 2.3063 | 5.7440 | 5.9732 | 6.1398 |
| (0.125, 0.25, 0.25) | 1.7860 | 2.0695 | 2.3045 | 5.7362 | 5.9508 | 6.1491 |
| (0.125, 0.25, −0.25) | 1.7793 | 2.0646 | 2.3019 | 5.7412 | 5.9878 | 6.1446 |
| (0.125, 0.25, 0) | 1.7729 | 2.0641 | 2.3002 | 5.7334 | 5.9646 | 6.1539 |
| (0, 0.5, 0.5) | 1.7114 | 2.2592 | 2.2592 | 5.9177 | 5.9177 | 6.3567 |
| (0, 0.5, 0.375) | 1.7104 | 2.2579 | 2.2579 | 5.9151 | 5.9151 | 6.3554 |
| (0, 0.5, 0.25) | 1.7080 | 2.2548 | 2.2548 | 5.9090 | 5.9090 | 6.3525 |
| (0, 0.5, 0.125) | 1.7055 | 2.2517 | 2.2517 | 5.9030 | 5.9030 | 6.3499 |
| (0, 0.5, 0) | 1.7044 | 2.2504 | 2.2504 | 5.9006 | 5.9006 | 6.3489 |
| (0.062, 0.5, 0.5) | 1.7191 | 2.2472 | 2.2472 | 5.9056 | 5.9056 | 6.3447 |
| (0.062, 0.5, 0.375) | 1.7186 | 2.2470 | 2.2470 | 5.9001 | 5.9001 | 6.3471 |
| (0.062, 0.5, −0.375) | 1.7179 | 2.2449 | 2.2449 | 5.9066 | 5.9066 | 6.3411 |
| (0.062, 0.5, 0.25) | 1.7166 | 2.2445 | 2.2445 | 5.8936 | 5.8936 | 6.3467 |
| (0.062, 0.5, −0.25) | 1.7155 | 2.2415 | 2.2415 | 5.9025 | 5.9025 | 6.3387 |
| (0.062, 0.5, 0.125) | 1.7142 | 2.2411 | 2.2411 | 5.8898 | 5.8898 | 6.3442 |
| (0.062, 0.5, −0.125) | 1.7133 | 2.2390 | 2.2390 | 5.8959 | 5.8959 | 6.3388 |
| (0.062, 0.5, 0) | 1.7127 | 2.2388 | 2.2388 | 5.8907 | 5.8907 | 6.3410 |
| (0.125, 0.5, 0.5) | 1.7410 | 2.2129 | 2.2129 | 5.8767 | 5.8767 | 6.3360 |
| (0.125, 0.5, 0.25) | 1.7393 | 2.2122 | 2.2122 | 5.8639 | 5.8639 | 6.3410 |
| (0.125, 0.5, −0.25) | 1.7379 | 2.2066 | 2.2066 | 5.8788 | 5.8788 | 6.3313 |
| (0.25, 0.25, 0.25) | 1.8777 | 2.0500 | 2.1438 | 5.8115 | 5.8960 | 6.1743 |
| (0.125, 0.5, 0) | 1.7361 | 2.2059 | 2.2059 | 5.8658 | 5.8658 | 6.3366 |
| (0.25, 0.25, 0) | 1.8649 | 2.0468 | 2.1409 | 5.8127 | 5.9015 | 6.1822 |
| (0.25, 0.25, 0.5) | 1.8786 | 2.0444 | 2.1466 | 5.8205 | 5.9159 | 6.1696 |
| (0.25, 0.25, −0.25) | 1.8650 | 2.0420 | 2.1434 | 5.8211 | 5.9226 | 6.1775 |
| (0.25, 0.5, 0.25) | 1.8044 | 2.1135 | 2.1135 | 5.8324 | 5.8324 | 6.3730 |
| (0.25, 0.5, 0) | 1.8041 | 2.1080 | 2.1080 | 5.8340 | 5.8340 | 6.3755 |
| (0.25, 0, 0) | 1.8799 | 2.0158 | 2.1464 | 5.8416 | 5.9116 | 6.1126 |
| (0.25, 0, 0.25) | 1.8992 | 2.0174 | 2.1462 | 5.8429 | 5.8978 | 6.1029 |
| (0.25, 0.5, 0.5) | 1.8060 | 2.1103 | 2.1103 | 5.8440 | 5.8440 | 6.3681 |
| (0.25, 0, −0.25) | 1.8739 | 2.0160 | 2.1514 | 5.8453 | 5.9422 | 6.1080 |
| (0.25, 0.5, −0.25) | 1.8058 | 2.1048 | 2.1048 | 5.8456 | 5.8456 | 6.3705 |
| (0.25, 0, 0.5) | 1.8936 | 2.0169 | 2.1516 | 5.8459 | 5.9290 | 6.0969 |
| (0.375, 0.25, 0) | 1.9357 | 2.0196 | 2.0809 | 5.8828 | 5.9852 | 6.2852 |
| (0.375, 0.25, 0.25) | 1.9431 | 2.0197 | 2.0820 | 5.8894 | 5.9828 | 6.2775 |
| (0.375, 0.25, −0.25) | 1.9326 | 2.0144 | 2.0832 | 5.8904 | 5.9937 | 6.2869 |
| (0.375, 0.5, 0) | 1.8482 | 2.0613 | 2.0613 | 5.8944 | 5.8944 | 6.3760 |
| (0.375, 0.25, 0.5) | 1.9400 | 2.0156 | 2.0837 | 5.8968 | 5.9918 | 6.2788 |
| (0.375, 0.5, 0.25) | 1.8467 | 2.0632 | 2.0632 | 5.8987 | 5.8987 | 6.3668 |
| (0.375, 0.5, −0.25) | 1.8509 | 2.0566 | 2.0566 | 5.9004 | 5.9004 | 6.3741 |
| (0.5, 0, 0.5) | 1.9328 | 1.9958 | 2.1162 | 6.0612 | 6.0831 | 6.2328 |
| (0.5, 0, 0.25) | 1.9384 | 1.9917 | 2.1147 | 6.0528 | 6.0821 | 6.2338 |
| (0.375, 0.5, 0.5) | 1.8493 | 2.0586 | 2.0586 | 5.9047 | 5.9047 | 6.3649 |
| (0.5, 0, 0) | 1.9402 | 1.9926 | 2.1117 | 6.0441 | 6.0808 | 6.2362 |
| (0.5, 0.25, 0.5) | 1.9589 | 1.9943 | 2.1018 | 5.9959 | 6.0496 | 6.2725 |
| (0.5, 0.25, 0.25) | 1.9565 | 1.9981 | 2.1014 | 5.9880 | 6.0502 | 6.2777 |
| (0.5, 0.25, 0) | 1.9519 | 2.0050 | 2.1001 | 5.9807 | 6.0501 | 6.2841 |
| (0.375, 0, −0.25) | 1.9363 | 2.0111 | 2.0873 | 5.9623 | 6.0083 | 6.2209 |
| (0.375, 0, 0.5) | 1.9402 | 2.0244 | 2.0816 | 5.9678 | 6.0069 | 6.2074 |
| (0.375, 0, 0) | 1.9530 | 2.0062 | 2.0808 | 5.9524 | 5.9977 | 6.2191 |
| (0.375, 0, 0.25) | 1.9563 | 2.0191 | 2.0756 | 5.9621 | 5.9907 | 6.2069 |
| (0.5, 0.5, 0) | 1.8674 | 2.0642 | 2.0642 | 5.9833 | 5.9833 | 6.2873 |
| (0.5, 0.5, 0.25) | 1.8685 | 2.0620 | 2.0620 | 5.9868 | 5.9868 | 6.2843 |
| (0.5, 0.5, 0.5) | 1.8696 | 2.0598 | 2.0598 | 5.9904 | 5.9904 | 6.2816 |

BoltzTraP2 returned 2.4249 eV for the valence band's top and 5.5928 eV for the conduction band's bottom. Their difference is a gap of 3.168 eV, against 3.135 eV in the run that relaxed the cell, which had rVV10 and other settings. A semilocal gap is too narrow, and a hybrid functional widens it by mixing in exact exchange. In separate runs in our DFT code, the dielectric-dependent hybrid of r²SCAN made this state's gap 1.927 eV wider than r²SCAN did, so for transport the two sides were moved that much further apart. That matters only for carriers that heat excites across it, and leaves the masses as they are.

A series can swing between its points, so 28 further k-points beside the edges were calculated and kept out of the fit:

| k | V1 calculated | V1 fitted | C1 calculated | C1 fitted |
| --- | --- | --- | --- | --- |
| (0.009, −0.007, 0.011) | 2.4170 | 2.4170 | 5.5933 | 5.5933 |
| (0.006, 0.039, −0.028) | 2.4164 | 2.4167 | 5.5953 | 5.5949 |
| (−0.024, 0.024, 0.071) | 2.4138 | 2.4139 | 5.5975 | 5.5974 |
| (−0.044, 0.102, −0.057) | 2.3997 | 2.4002 | 5.6177 | 5.6169 |
| (0.009, −0.007, 0.261) | 2.4210 | 2.4210 | 5.5987 | 5.5987 |
| (0.006, 0.039, 0.222) | 2.4194 | 2.4198 | 5.5994 | 5.5990 |
| (−0.024, 0.024, 0.321) | 2.4186 | 2.4187 | 5.6045 | 5.6044 |
| (−0.044, 0.102, 0.193) | 2.4012 | 2.4016 | 5.6219 | 5.6211 |
| (0.009, −0.007, −0.489) | 2.4243 | 2.4244 | 5.6034 | 5.6033 |
| (0.006, 0.039, 0.472) | 2.4237 | 2.4240 | 5.6052 | 5.6047 |
| (−0.024, 0.024, −0.429) | 2.4207 | 2.4207 | 5.6062 | 5.6060 |
| (−0.044, 0.102, 0.443) | 2.4061 | 2.4066 | 5.6280 | 5.6272 |
| (0.009, 0.243, 0.261) | 2.3846 | 2.3840 | 5.6799 | 5.6808 |
| (0.006, 0.289, 0.222) | 2.3677 | 2.3718 | 5.7110 | 5.7050 |
| (−0.024, 0.274, 0.321) | 2.3724 | 2.3748 | 5.7064 | 5.7028 |
| (−0.044, 0.352, 0.193) | 2.3304 | 2.3348 | 5.7666 | 5.7606 |
| (0.009, 0.243, −0.489) | 2.3880 | 2.3874 | 5.6858 | 5.6867 |
| (0.006, 0.289, 0.472) | 2.3721 | 2.3762 | 5.7187 | 5.7127 |
| (−0.024, 0.274, −0.429) | 2.3747 | 2.3772 | 5.7086 | 5.7049 |
| (−0.044, 0.352, 0.443) | 2.3358 | 2.3402 | 5.7749 | 5.7690 |
| (0.134, −0.007, 0.011) | 2.3146 | 2.3144 | 5.6845 | 5.6850 |
| (0.131, 0.039, −0.028) | 2.3172 | 2.3172 | 5.6835 | 5.6840 |
| (0.101, 0.024, 0.071) | 2.3564 | 2.3566 | 5.6476 | 5.6472 |
| (0.081, 0.102, −0.057) | 2.3720 | 2.3725 | 5.6419 | 5.6415 |
| (0.134, −0.007, 0.261) | 2.3180 | 2.3179 | 5.6873 | 5.6878 |
| (0.131, 0.039, 0.222) | 2.3201 | 2.3201 | 5.6849 | 5.6854 |
| (0.101, 0.024, 0.321) | 2.3608 | 2.3611 | 5.6531 | 5.6527 |
| (0.081, 0.102, 0.193) | 2.3749 | 2.3754 | 5.6432 | 5.6428 |

Over all the bands, weighted by how near each level is to its edge, the root mean square miss is 1.6 meV. The series doesn't overshoot the calculated edges.

### Valleys and band edges

A valley is a minimum of a band's distance from the gap. Minima with a barrier of under 15 meV between them count as one valley, which is placed at a point of symmetry if it holds one, and its depth is that of its lowest point. These lie within 0.3 eV of their edge. Copies are those that symmetry makes, less any that are joined in that way, and more copies or bands hold more carriers at the same energy.

| Carriers | k | Depth (eV) | Copies | Bands |
| --- | --- | --- | --- | --- |
| holes | (0, 0, 0.5) | 0.000 | 1 | 1 |
| electrons | (0, 0, 0) | 0.000 | 1 | 1 |
| electrons | (0.236, 0.5, 0.139) | 0.237 | 2 | 1 |

The highest valence band is 0.37 eV wide among the calculated points, and the lowest conduction band 0.47 eV.

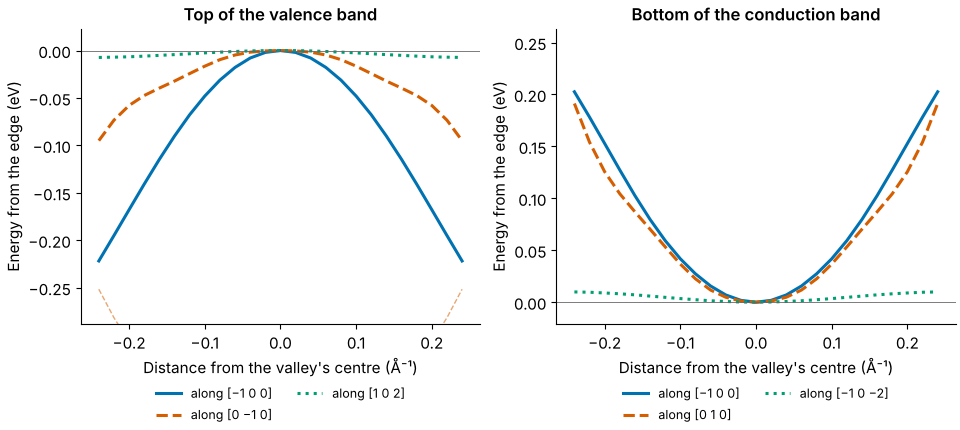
The interpolated bands of Mg5Sn4O2F14 (S29) near each edge, in r²SCAN, along the three principal axes of that side's conductivity. Thick lines are the band at the edge, and thin ones any of the next three that come into view. The two panels have their own scales.

The band at the holes' edge, in eV from that edge, through k = (0, 0, 0.5):

| Distance (Å⁻¹) | Along [−1 0 0] | Along [0 −1 0] | Along [1 0 2] |
| --- | --- | --- | --- |
| −0.24 | −0.2218 | −0.0950 | −0.0073 |
| −0.22 | −0.1950 | −0.0734 | −0.0070 |
| −0.20 | −0.1678 | −0.0579 | −0.0066 |
| −0.18 | −0.1408 | −0.0474 | −0.0059 |
| −0.16 | −0.1147 | −0.0396 | −0.0051 |
| −0.14 | −0.0902 | −0.0322 | −0.0043 |
| −0.12 | −0.0677 | −0.0243 | −0.0034 |
| −0.10 | −0.0480 | −0.0165 | −0.0025 |
| −0.08 | −0.0312 | −0.0096 | −0.0017 |
| −0.06 | −0.0178 | −0.0047 | −0.0010 |
| −0.04 | −0.0079 | −0.0017 | −0.0004 |
| −0.02 | −0.0020 | −0.0004 | −0.0001 |
| 0.00 | 0.0000 | 0.0000 | 0.0000 |
| 0.02 | −0.0020 | −0.0004 | −0.0001 |
| 0.04 | −0.0079 | −0.0017 | −0.0004 |
| 0.06 | −0.0178 | −0.0047 | −0.0010 |
| 0.08 | −0.0312 | −0.0096 | −0.0017 |
| 0.10 | −0.0480 | −0.0165 | −0.0025 |
| 0.12 | −0.0677 | −0.0243 | −0.0034 |
| 0.14 | −0.0902 | −0.0322 | −0.0043 |
| 0.16 | −0.1147 | −0.0396 | −0.0051 |
| 0.18 | −0.1408 | −0.0474 | −0.0059 |
| 0.20 | −0.1678 | −0.0579 | −0.0066 |
| 0.22 | −0.1950 | −0.0734 | −0.0070 |
| 0.24 | −0.2218 | −0.0950 | −0.0073 |

Its rise is its mean move away from the gap at ±0.04 Å⁻¹, and a parabola has m/mₑ = 3.81 eV Å² × k² over that rise. These masses are the fitted series' at this one point, and the next section's average over all the warm carriers. A rise that is smaller than the fit's miss of 1.6 meV gives only a rough one.

| Along | Rise (meV) | Mass (mₑ) |
| --- | --- | --- |
| [−1 0 0] | 7.90 | 0.77 |
| [0 −1 0] | 1.70 | 3.6 |
| [1 0 2] | 0.40 | 15 |

The band at the electrons' edge, in eV from that edge, through k = (0, 0, 0):

| Distance (Å⁻¹) | Along [−1 0 0] | Along [0 1 0] | Along [−1 0 −2] |
| --- | --- | --- | --- |
| −0.24 | 0.2026 | 0.1913 | 0.0099 |
| −0.22 | 0.1782 | 0.1541 | 0.0096 |
| −0.20 | 0.1528 | 0.1256 | 0.0089 |
| −0.18 | 0.1273 | 0.1044 | 0.0081 |
| −0.16 | 0.1026 | 0.0870 | 0.0071 |
| −0.14 | 0.0797 | 0.0703 | 0.0059 |
| −0.12 | 0.0593 | 0.0533 | 0.0047 |
| −0.10 | 0.0418 | 0.0367 | 0.0035 |
| −0.08 | 0.0273 | 0.0225 | 0.0024 |
| −0.06 | 0.0156 | 0.0117 | 0.0014 |
| −0.04 | 0.0070 | 0.0048 | 0.0007 |
| −0.02 | 0.0018 | 0.0011 | 0.0002 |
| 0.00 | 0.0000 | 0.0000 | 0.0000 |
| 0.02 | 0.0018 | 0.0011 | 0.0002 |
| 0.04 | 0.0070 | 0.0048 | 0.0007 |
| 0.06 | 0.0156 | 0.0117 | 0.0014 |
| 0.08 | 0.0273 | 0.0225 | 0.0024 |
| 0.10 | 0.0418 | 0.0367 | 0.0035 |
| 0.12 | 0.0593 | 0.0533 | 0.0047 |
| 0.14 | 0.0797 | 0.0703 | 0.0059 |
| 0.16 | 0.1026 | 0.0870 | 0.0071 |
| 0.18 | 0.1273 | 0.1044 | 0.0081 |
| 0.20 | 0.1528 | 0.1256 | 0.0089 |
| 0.22 | 0.1782 | 0.1541 | 0.0096 |
| 0.24 | 0.2026 | 0.1913 | 0.0099 |

Its rises and masses are found in the same way. A rise that is smaller than the fit's miss gives only a rough mass.

| Along | Rise (meV) | Mass (mₑ) |
| --- | --- | --- |
| [−1 0 0] | 7.00 | 0.87 |
| [0 1 0] | 4.80 | 1.3 |
| [−1 0 −2] | 0.70 | 8.7 |

### Effective masses

The mass that counts for conduction averages over every valley and band that the carriers occupy. With one time τ between collisions, σ = ne²τ/m, so the calculated σ/τ and n give the tensor 1/m without any knowledge of τ.

For holes at 300 K, BoltzTraP2 returned these densities and conductivities, with σ/τ in 10¹⁶ S/(m s):

| Fermi level into the band (eV) | Holes per cm³ | xx | xy | xz | yy | yz | zz |
| --- | --- | --- | --- | --- | --- | --- | --- |
| −0.240 | 1.02×10¹⁶ | 0.0330 | 0.0000 | 0.0000 | 0.0121 | 0.0000 | 0.0001 |
| −0.220 | 2.20×10¹⁶ | 0.0716 | 0.0000 | 0.0000 | 0.0261 | 0.0000 | 0.0003 |
| −0.200 | 4.77×10¹⁶ | 0.1552 | 0.0000 | 0.0000 | 0.0567 | 0.0000 | 0.0007 |
| −0.180 | 1.03×10¹⁷ | 0.3364 | 0.0000 | −0.0001 | 0.1228 | 0.0000 | 0.0015 |
| −0.160 | 2.24×10¹⁷ | 0.7288 | 0.0000 | −0.0002 | 0.2661 | 0.0000 | 0.0032 |
| −0.140 | 4.85×10¹⁷ | 1.5780 | 0.0000 | −0.0004 | 0.5762 | 0.0000 | 0.0070 |
| −0.120 | 1.05×10¹⁸ | 3.4123 | 0.0000 | −0.0009 | 1.2461 | 0.0000 | 0.0151 |
| −0.100 | 2.26×10¹⁸ | 7.3584 | 0.0000 | −0.0019 | 2.6881 | 0.0000 | 0.0325 |
| −0.080 | 4.86×10¹⁸ | 15.7745 | 0.0000 | −0.0040 | 5.7666 | 0.0000 | 0.0689 |
| −0.060 | 1.03×10¹⁹ | 33.4037 | 0.0000 | −0.0086 | 12.2294 | 0.0000 | 0.1430 |
| −0.040 | 2.14×10¹⁹ | 69.0259 | 0.0000 | −0.0180 | 25.3507 | 0.0000 | 0.2839 |
| −0.020 | 4.24×10¹⁹ | 136.3780 | 0.0000 | −0.0365 | 50.4150 | 0.0000 | 0.5207 |
| 0.000 | 7.89×10¹⁹ | 250.7850 | 0.0000 | −0.0701 | 93.9401 | 0.0000 | 0.8476 |

Between those rows, the 1.0×10¹⁷ holes per cm³ of a net doping of 10¹⁷ have this σ/τ, in the same unit:

```
    0.3251     0.0000    -0.0001
    0.0000     0.1187     0.0000
   -0.0001     0.0000     0.0014
```

Dividing by ne²/mₑ = 0.2818, also in that unit, gives 1/m in 1/mₑ:

```
    1.154     0.000     0.000
    0.000     0.421     0.000
    0.000     0.000     0.005
```

Its principal masses are 0.87 along [1 0 0], 2.4 along [0 1 0] and over 30 along [1 0 2]. The conductivity mass of grains side by side is their harmonic mean, 1.90 mₑ. The Fermi level lies 0.181 eV from the edge, inside the gap, where one parabolic band of free electrons would hold 2.30×10¹⁶ per cm³. The density-of-states mass is therefore (1.00×10¹⁷/2.30×10¹⁶)^(2/3) = 2.67 mₑ.

With four different tenths of the k-points left out of the fit, though never the two at the edges, the conductivity mass is 1.899, 1.896, 1.900 and 1.900. Its largest change, 0.0027 mₑ, is taken as the error from the sampling.

For electrons at 300 K, BoltzTraP2 returned these densities and conductivities, with σ/τ in 10¹⁶ S/(m s):

| Fermi level into the band (eV) | Electrons per cm³ | xx | xy | xz | yy | yz | zz |
| --- | --- | --- | --- | --- | --- | --- | --- |
| −0.230 | 1.02×10¹⁶ | 0.0288 | 0.0000 | −0.0001 | 0.0257 | 0.0000 | 0.0003 |
| −0.210 | 2.21×10¹⁶ | 0.0624 | 0.0000 | −0.0003 | 0.0558 | 0.0000 | 0.0007 |
| −0.190 | 4.80×10¹⁶ | 0.1353 | 0.0000 | −0.0007 | 0.1209 | 0.0000 | 0.0014 |
| −0.170 | 1.04×10¹⁷ | 0.2932 | 0.0000 | −0.0014 | 0.2621 | 0.0000 | 0.0031 |
| −0.150 | 2.25×10¹⁷ | 0.6351 | 0.0000 | −0.0031 | 0.5676 | 0.0000 | 0.0067 |
| −0.130 | 4.87×10¹⁷ | 1.3744 | 0.0000 | −0.0068 | 1.2285 | 0.0000 | 0.0144 |
| −0.110 | 1.05×10¹⁸ | 2.9691 | 0.0000 | −0.0146 | 2.6541 | 0.0000 | 0.0311 |
| −0.090 | 2.27×10¹⁸ | 6.3888 | 0.0000 | −0.0312 | 5.7120 | 0.0000 | 0.0666 |
| −0.070 | 4.84×10¹⁸ | 13.6338 | 0.0000 | −0.0659 | 12.1937 | 0.0000 | 0.1405 |
| −0.050 | 1.02×10¹⁹ | 28.6054 | 0.0000 | −0.1351 | 25.6010 | 0.0000 | 0.2877 |
| −0.030 | 2.08×10¹⁹ | 58.0844 | 0.0000 | −0.2622 | 52.0408 | 0.0000 | 0.5577 |
| −0.010 | 4.02×10¹⁹ | 111.4130 | 0.0000 | −0.4652 | 99.9525 | 0.0000 | 0.9867 |
| +0.010 | 7.20×10¹⁹ | 196.4400 | 0.0000 | −0.7306 | 176.3050 | 0.0000 | 1.5443 |

Between those rows, the 1.0×10¹⁷ electrons per cm³ of a net doping of 10¹⁷ have this σ/τ, in the same unit:

```
    0.2821     0.0000    -0.0014
    0.0000     0.2521     0.0000
   -0.0014     0.0000     0.0030
```

Dividing by ne²/mₑ = 0.2818, also in that unit, gives 1/m in 1/mₑ:

```
    1.001     0.000    -0.005
    0.000     0.895     0.000
   -0.005     0.000     0.011
```

Its principal masses are 1.0 along [1 0 0], 1.1 along [0 1 0] and over 30 along [1 0 2]. The conductivity mass of grains side by side is their harmonic mean, 1.57 mₑ. The Fermi level lies 0.171 eV from the edge, inside the gap, where one parabolic band of free electrons would hold 3.36×10¹⁶ per cm³. The density-of-states mass is therefore (1.00×10¹⁷/3.36×10¹⁶)^(2/3) = 2.07 mₑ.

With four different tenths of the k-points left out of the fit, though never the two at the edges, the conductivity mass is 1.574, 1.564, 1.571 and 1.569. Its largest change, 0.0094 mₑ, is taken as the error from the sampling. BoltzTraP2's four fits and sums, for both carriers, took 10 s on 4 CPUs (AMD EPYC).

Hotter carriers reach further from the edge, where a band is no longer a parabola and other valleys begin:

| Carriers | T (K) | Lightest | Middle | Heaviest | Conductivity mass | Density-of-states mass |
| --- | --- | --- | --- | --- | --- | --- |
| holes | 300 | 0.867 | 2.37 | over 30 | 1.90 | 2.67 |
| holes | 600 | 1.02 | 2.35 | over 30 | 2.13 | 2.29 |
| holes | 900 | 1.31 | 2.67 | over 30 | 2.64 | 2.18 |
| electrons | 300 | 0.999 | 1.12 | over 30 | 1.57 | 2.07 |
| electrons | 600 | 1.28 | 1.34 | over 30 | 1.95 | 1.90 |
| electrons | 900 | 1.70 | 1.71 | over 30 | 2.55 | 1.95 |

### The undoped crystal

A band holds carriers as N = 2(m kT/2πħ²)^(3/2) levels at its edge would, with m the density-of-states mass above. Heat then excites nᵢ = √(N_c N_v) exp(−E_g/2kT) of each kind. The gap is 3.168 + 1.927 = 5.095 eV, with the correction from the dielectric-dependent hybrid of r²SCAN, and is kept at its value for atoms at rest. Hybrids differ in how much exact exchange they mix in, and so in the gap. In the calculation of this polymorph's optics, HSE06 widens it by 3.680 − 3.135 = 0.545 eV. That would multiply nᵢ at 300 K by exp((1.927 − 0.545) eV/2kT), which is about 4.1×10¹¹, and shows how uncertain nᵢ is.

| T (K) | N_c (per cm³) | N_v (per cm³) | E_g/2kT | nᵢ (per cm³) | Fermi level above the valence top (eV) |
| --- | --- | --- | --- | --- | --- |
| 300 | 7.46×10¹⁹ | 1.09×10²⁰ | 98.54 | 1.45×10⁻²³ | 2.552 |
| 600 | 1.86×10²⁰ | 2.46×10²⁰ | 49.27 | 0.0855 | 2.555 |
| 900 | 3.54×10²⁰ | 4.20×10²⁰ | 32.85 | 2.09×10⁶ | 2.554 |

### The Hall effect

With one kind of carrier alone, a Hall measurement gives n/r in place of the carriers' density n. With one time between collisions, the factor r is 1 for a single parabolic band, and departs from it where bands are warped or where light and heavy carriers conduct together. The sums were taken on a mesh of 99×49×45. For each carrier, S is the sum of v²(−∂f/∂E) along an axis, in 1/mₑ, and A is that of the slopes times the band's curvature in the plane of two axes, in 1/mₑ². For a field along axis 3, r₃ = A₁₂/(S₁S₂), and likewise for the others. None is given where the carriers would have to move along an axis with a mass over 3, since they would hop. A time that changes with energy would raise r. The fit and these sums took 6 s on 16 CPUs (AMD EPYC).

For holes, axes 1, 2 and 3 lie along [−1 0 0], [0 −1 0] and [1 0 2].

| T (K) | Per cm³ | S₁ | S₂ | S₃ | A₂₃ | A₁₃ | A₁₂ | r₃ |
| --- | --- | --- | --- | --- | --- | --- | --- | --- |
| 300 | 10¹⁷ | 1.154 | 0.4213 | 0.005132 | 0.002112 | 0.006246 | 0.4839 | 1.00 |
| 300 | 10¹⁹ | 1.151 | 0.4213 | 0.004933 | 0.002028 | 0.005985 | 0.4824 | 1.00 |
| 300 | 10²⁰ | 1.121 | 0.4238 | 0.003545 | 0.001479 | 0.004160 | 0.4714 | 0.99 |
| 600 | 10¹⁷ | 0.9805 | 0.4251 | 0.002557 | 0.001022 | 0.002718 | 0.4233 | 1.02 |
| 600 | 10¹⁹ | 0.9773 | 0.4252 | 0.002511 | 0.001003 | 0.002656 | 0.4222 | 1.02 |
| 600 | 10²⁰ | 0.9480 | 0.4255 | 0.002152 | 8.479×10⁻⁴ | 0.002157 | 0.4119 | 1.02 |
| 900 | 10¹⁷ | 0.7609 | 0.3752 | 0.001748 | 6.019×10⁻⁴ | 0.001441 | 0.3246 | 1.14 |
| 900 | 10¹⁹ | 0.7578 | 0.3746 | 0.001732 | 5.941×10⁻⁴ | 0.001417 | 0.3232 | 1.14 |
| 900 | 10²⁰ | 0.7296 | 0.3693 | 0.001600 | 5.284×10⁻⁴ | 0.001216 | 0.3108 | 1.15 |

For electrons, axes 1, 2 and 3 lie along [−1 0 0], [0 −1 0] and [1 0 2].

| T (K) | Per cm³ | S₁ | S₂ | S₃ | A₂₃ | A₁₃ | A₁₂ | r₃ |
| --- | --- | --- | --- | --- | --- | --- | --- | --- |
| 300 | 10¹⁷ | 1.001 | 0.8947 | 0.01052 | 0.008599 | 0.01053 | 0.9018 | 1.01 |
| 300 | 10¹⁹ | 0.9967 | 0.8921 | 0.01001 | 0.008091 | 0.009960 | 0.8958 | 1.01 |
| 300 | 10²⁰ | 0.9545 | 0.8558 | 0.006837 | 0.004679 | 0.006312 | 0.8243 | 1.01 |
| 600 | 10¹⁷ | 0.7840 | 0.7478 | 0.006351 | 0.003372 | 0.005126 | 0.5929 | 1.01 |
| 600 | 10¹⁹ | 0.7794 | 0.7446 | 0.006264 | 0.003262 | 0.005012 | 0.5863 | 1.01 |
| 600 | 10²⁰ | 0.7360 | 0.7157 | 0.005658 | 0.002438 | 0.004181 | 0.5253 | 1.00 |
| 900 | 10¹⁷ | 0.5841 | 0.5877 | 0.005815 | 0.001181 | 0.004060 | 0.3393 | 0.99 |
| 900 | 10¹⁹ | 0.5810 | 0.5853 | 0.005799 | 0.001142 | 0.004033 | 0.3353 | 0.99 |
| 900 | 10²⁰ | 0.5536 | 0.5646 | 0.005690 | 8.190×10⁻⁴ | 0.003837 | 0.2999 | 0.96 |

### Limits

A mass's error bar is its largest change when a tenth of the k-points is left out of the fit. That covers the sampling alone, and not the functional or the model. Along [1 0 2] the holes' mass is over 3, so their motion that way would be by hopping, and band transport's values along it aren't to be believed. Along [1 0 2] the electrons' mass is over 3, so their motion that way would be by hopping, and band transport's values along it aren't to be believed. Spin–orbit coupling is left out of S29, though heavy elements make up much of a band edge in the run that relaxed the cell, so that side's mass is uncertain. No Boltzmann mobility is given. It would need the static permittivity and the elastic constants of this cell from DFT. Whether the crystal can be doped is a question for its defects.
